# Simulated properties of AcV9Sn2, polymorph F1

AcV9Sn2 is treated as an alloy, with no charges. A structure search gave the polymorphs and their orderings their names. “The learned potential” is the interatomic potential of that search. PET-MAD and PET-OMat are open learned potentials, and are named wherever they're used. Our DFT code, like VASP, is a plane-wave DFT code. These logs supplement a report on the compound, whose other calculations supply the inputs that aren't derived here.

F1-1, one ordering of polymorph F1, as relaxed in r²SCAN+rVV10 with no U, in fractional coordinates:
P-3m1; a 4.373, b 4.373, c 13.083, α 90.0, β 90.0, γ 120.0
Ac 1b 0.000 0.000 0.500
V 2d 0.333 0.667 0.760
V 2d 0.333 0.667 0.122
V 2d 0.333 0.667 0.938
V 1a 0.000 0.000 0.000
V 2c 0.000 0.000 0.804
Sn 2d 0.333 0.667 0.331
Ac has 14 neighbours at 3.35–4.37 Å (uncounted ones from 4.23); V has 10 to 14 neighbours at 2.33–3.08 Å (uncounted ones from 3.08); Sn has 10 neighbours at 2.74–3.35 Å.

F1-2, an ordering of polymorph F1, as relaxed in r²SCAN+rVV10 with no U, in fractional coordinates:
P-3m1; a 4.371, b 4.371, c 39.223, α 90.0, β 90.0, γ 120.0
Ac 2c 0.000 0.000 0.833
Ac 1b 0.000 0.000 0.500
V 2d 0.333 0.667 0.747
V 2d 0.333 0.667 0.979
V 2d 0.333 0.667 0.688
V 2d 0.333 0.667 0.920
V 2d 0.667 0.333 0.960
V 2d 0.667 0.333 0.707
V 1a 0.000 0.000 0.000
V 2c 0.000 0.000 0.732
V 2c 0.000 0.000 0.935
V 2c 0.000 0.000 0.399
V 2d 0.667 0.333 0.646
V 2d 0.667 0.333 0.587
V 2d 0.333 0.667 0.626
V 2c 0.000 0.000 0.667
Sn 2d 0.667 0.333 0.777
Sn 2d 0.667 0.333 0.890
Sn 2d 0.667 0.333 0.444
Ac has 14 neighbours at 3.36–4.37 Å (uncounted ones from 4.21); V has 7 to 14 neighbours at 2.33–3.08 Å (uncounted ones from 3.07); Sn has 10 neighbours at 2.73–3.36 Å.

A calculation below may use another cell or other axes, or relax the structure again.

## Vibrations at the zone centre, in DFT: polymorph F1 of AcV9Sn2

Polymorph F1 of AcV9Sn2 has several orderings, and each that is calculated stands for those nearest to it. At 300 K, ordering F1-1 (P-3m1) stands for 86% and ordering F1-2 (P-3m1) stands for 14% of the polymorph.

### Ordering F1-1 (P-3m1)

#### The relaxed cell

A calculation with spin can converge on a state that isn't the lowest. No Hubbard U was used, and no other start of the spins was tried here. The relaxed cell has a net moment of 2.65 μB, with opposed moments (5 V up, 2 V down). An atom's moment is a sum in a sphere about it, so the atoms' needn't add up to the cell's.

Frequencies are curvatures of the energy at its minimum, and a low one moves a lot with a small error in the structure. So the cell and the atoms were relaxed again with the settings that give the forces: r²SCAN+rVV10 in our DFT code, with projector-augmented waves up to 500 eV and a mesh of 9×9×3 k-points through Γ. All the runs here are without spin–orbit coupling. Our DFT code's steps follow, between which the energy can also shift slightly as the basis follows the cell. The aim was forces under 0.004 eV/Å and stresses under 0.01 GPa.

| Step | Energy above the lowest (meV/atom) | Largest force component (eV/Å) | Pressure (GPa) |
| --- | --- | --- | --- |
| 1 | 0.114 | 0.0603 | -0.302 |
| 2 | 0.024 | 0.0434 | 0.116 |
| 3 | 0.010 | 0.0231 | 0.013 |
| 4 | 0.001 | 0.0045 | 0.015 |
| 5 | 0.001 | 0.0074 | -0.005 |
| 6 | 0.000 | 0.0022 | -0.004 |
| 7 | 0.000 | 0.0008 | 0.003 |
| 8 | 0.020 | 0.0008 | 0.001 |

The volume went from 18.055 to 18.007 Å³ per atom. The total energy at rest is -4530.1363 eV per atom, which compares only with runs of the same build and settings. The space group is P-3m1 and the point group -3m. The primitive cell that it returned, averaged over that symmetry, has these vectors, as rows in Å. They fix the Cartesian axes x, y and z of every tensor below:

```
 4.3712   0.0000   0.0000
-2.1856   3.7856   0.0000
 0.0000   0.0000  13.0585
```

These are also the axes a, b and c to which the modes' labels refer.

| Atom | Fractional coordinates in the primitive cell | Moment (μB) |
| --- | --- | --- |
| V1 | 0.33333 0.66667 0.75984 | 1.37 |
| V2 | 0.33333 0.66667 0.12181 | -1.16 |
| V3 | 0.33333 0.66667 0.93865 | -0.02 |
| V4 | 0.66667 0.33333 0.06135 | -0.02 |
| V5 | 0.66667 0.33333 0.87819 | -1.16 |
| V6 | 0.66667 0.33333 0.24016 | 1.37 |
| V7 | 0.00000 0.00000 0.00000 | 0.59 |
| V8 | 0.00000 0.00000 0.80337 | 0.58 |
| V9 | 0.00000 0.00000 0.19663 | 0.58 |
| Sn1 | 0.33333 0.66667 0.33110 | -0.03 |
| Sn2 | 0.66667 0.33333 0.66890 | -0.03 |
| Ac1 | 0.00000 0.00000 0.50000 | -0.01 |

The spins are collinear and not all parallel, with 2.7 μB in the cell: opposed moments (5 V up, 2 V down); the lowest order of the magnetic calculations needs a larger cell.

The tensors are averaged over the crystal's symmetry without its spins, which this order may break slightly.

On the 9×9×3 k-mesh, r²SCAN+rVV10 gives this structure no gap. The levels are filled as a metal's, with a Gaussian smearing of 0.1 eV, and the frequencies can depend on both that width and the mesh. The response to an electric field wasn't calculated, as that is done here only for gaps above 0.3 eV.

#### Displaced cells and force constants

Each atom that symmetry doesn't relate to an earlier one was moved by 0.015 Å, in as many directions as its site's symmetry needs, and in both senses unless symmetry turns one into the other. That takes 12 cells, where there would be 72 without symmetry. Our DFT code returned these energies in eV (at zero smearing) and forces along x, y and z in eV/Å, with the shifts in Å:

```
at rest; energy -54361.635076
V1 0.00000 0.00000 -0.00049
V2 0.00000 0.00000 0.00076
V3 0.00000 0.00000 0.00056
V4 0.00000 0.00000 -0.00056
V5 0.00000 0.00000 -0.00076
V6 0.00000 0.00000 0.00049
V7 0.00000 0.00000 0.00000
V8 0.00000 0.00000 -0.00027
V9 0.00000 0.00000 0.00027
Sn1 0.00000 0.00000 -0.00031
Sn2 0.00000 0.00000 0.00031
Ac1 0.00000 0.00000 0.00000

V1 moved by 0.00476 0.00000 0.01422; energy -54361.634481
V1 -0.04275 0.00010 -0.09780
V2 -0.00042 0.00000 -0.01125
V3 0.00380 -0.00001 0.04895
V4 -0.00048 0.00000 0.00572
V5 0.00451 -0.00002 0.00228
V6 0.00032 0.00000 -0.00100
V7 -0.00033 0.00000 0.01239
V8 0.01600 0.00004 0.01317
V9 -0.00011 0.00000 -0.00216
Sn1 -0.00005 0.00000 0.00431
Sn2 0.01965 -0.00011 0.02927
Ac1 -0.00014 0.00000 -0.00386

V1 moved by -0.00476 0.00000 -0.01422; energy -54361.634100
V1 0.04308 0.00011 0.09433
V2 0.00039 0.00000 0.01278
V3 -0.00387 0.00000 -0.04587
V4 0.00045 0.00000 -0.00691
V5 -0.00422 -0.00002 -0.00400
V6 -0.00034 0.00000 0.00233
V7 0.00034 0.00000 -0.01201
V8 -0.01546 0.00004 -0.01334
V9 0.00015 0.00000 0.00214
Sn1 0.00003 0.00000 -0.00496
Sn2 -0.02065 -0.00012 -0.02793
Ac1 0.00010 0.00000 0.00343

V2 moved by 0.00476 0.00000 0.01422; energy -54361.633541
V1 -0.00036 0.00000 -0.01275
V2 -0.03524 0.00002 -0.16076
V3 0.00127 -0.00002 0.04121
V4 0.01765 -0.00001 0.01785
V5 -0.00170 0.00000 -0.00154
V6 0.00447 -0.00003 0.00389
V7 0.00433 0.00003 0.00401
V8 -0.00057 0.00000 0.01080
V9 0.01026 0.00000 0.02563
Sn1 -0.00077 0.00000 0.07031
Sn2 0.00034 0.00000 -0.00100
Ac1 0.00031 0.00000 0.00235

V2 moved by -0.00476 0.00000 -0.01422; energy -54361.634157
V1 0.00046 0.00000 0.01132
V2 0.03571 0.00001 0.16123
V3 -0.00151 -0.00002 -0.04301
V4 -0.01810 -0.00001 -0.01835
V5 0.00181 0.00000 -0.00167
V6 -0.00426 -0.00002 -0.00239
V7 -0.00462 0.00003 -0.00374
V8 0.00063 0.00000 -0.01031
V9 -0.01004 0.00000 -0.02485
Sn1 0.00057 0.00000 -0.06742
Sn2 -0.00037 0.00000 0.00151
Ac1 -0.00027 0.00000 -0.00231

V3 moved by 0.00476 0.00000 0.01422; energy -54361.634383
V1 0.00392 0.00000 0.04586
V2 0.00141 0.00001 0.04423
V3 -0.04480 0.00004 -0.14632
V4 0.00299 -0.00004 -0.00845
V5 0.01784 -0.00002 0.01651
V6 -0.00048 0.00001 0.00729
V7 0.01707 0.00000 0.02628
V8 0.00088 0.00002 0.00829
V9 0.00091 0.00000 0.00422
Sn1 0.00020 0.00000 -0.00302
Sn2 0.00027 -0.00001 0.00089
Ac1 -0.00021 0.00000 0.00423

V3 moved by -0.00476 0.00000 -0.01422; energy -54361.633528
V1 -0.00374 0.00000 -0.04894
V2 -0.00136 0.00001 -0.04003
V3 0.04411 0.00003 0.14488
V4 -0.00266 -0.00004 0.00800
V5 -0.01790 -0.00002 -0.01967
V6 0.00045 0.00001 -0.00532
V7 -0.01695 0.00000 -0.02471
V8 -0.00094 0.00002 -0.00868
V9 -0.00081 0.00000 -0.00358
Sn1 -0.00015 0.00000 0.00251
Sn2 -0.00027 -0.00001 0.00004
Ac1 0.00020 0.00000 -0.00449

V7 moved by 0.00476 0.00000 0.01422; energy -54361.634044
V1 -0.00036 0.00000 0.01177
V2 0.00457 -0.00004 0.00460
V3 0.01694 -0.00002 0.02579
V4 0.01709 0.00002 0.02520
V5 0.00439 0.00004 0.00317
V6 -0.00030 0.00000 0.01261
V7 -0.05034 0.00000 -0.12837
V8 0.00432 0.00000 0.02410
V9 0.00436 0.00000 0.02686
Sn1 -0.00047 0.00000 0.00116
Sn2 -0.00049 0.00000 0.00183
Ac1 0.00030 0.00000 -0.00873

V8 moved by 0.00476 0.00000 0.01422; energy -54361.634212
V1 0.01565 -0.00004 0.01267
V2 -0.00062 0.00001 0.01157
V3 0.00091 -0.00003 0.00884
V4 0.00087 0.00000 0.00344
V5 0.01024 0.00001 0.02501
V6 -0.00012 0.00000 -0.00159
V7 0.00442 0.00001 0.02664
V8 -0.03636 0.00004 -0.09896
V9 -0.00025 0.00000 -0.01060
Sn1 -0.00006 0.00000 -0.00129
Sn2 0.00393 0.00002 0.01451
Ac1 0.00138 0.00000 0.00977

V8 moved by -0.00476 0.00000 -0.01422; energy -54361.634412
V1 -0.01580 -0.00004 -0.01395
V2 0.00058 0.00001 -0.00942
V3 -0.00091 -0.00003 -0.00811
V4 -0.00085 0.00000 -0.00441
V5 -0.01006 0.00001 -0.02553
V6 0.00013 0.00000 0.00274
V7 -0.00427 0.00001 -0.02437
V8 0.03661 0.00003 0.09585
V9 0.00032 0.00000 0.01107
Sn1 0.00002 0.00000 0.00078
Sn2 -0.00435 0.00002 -0.01414
Ac1 -0.00141 0.00000 -0.01052

Sn1 moved by 0.00476 0.00000 0.01422; energy -54361.633995
V1 -0.00004 0.00000 0.00407
V2 -0.00058 0.00000 0.06796
V3 0.00017 0.00000 -0.00212
V4 0.00027 0.00000 -0.00018
V5 0.00035 0.00000 -0.00202
V6 0.01967 -0.00011 0.02935
V7 -0.00048 0.00000 0.00153
V8 -0.00003 0.00000 -0.00127
V9 0.00392 0.00003 0.01427
Sn1 -0.03283 0.00004 -0.15130
Sn2 0.00041 0.00000 0.00463
Ac1 0.00917 0.00004 0.03508

Sn1 moved by -0.00476 0.00000 -0.01422; energy -54361.633827
V1 0.00004 0.00000 -0.00518
V2 0.00076 0.00000 -0.06982
V3 -0.00018 0.00000 0.00339
V4 -0.00026 0.00000 -0.00102
V5 -0.00036 0.00000 0.00051
V6 -0.02063 -0.00012 -0.02788
V7 0.00048 0.00000 -0.00144
V8 0.00004 0.00000 0.00076
V9 -0.00436 0.00003 -0.01434
Sn1 0.03349 0.00005 0.15296
Sn2 -0.00040 0.00000 -0.00388
Ac1 -0.00861 0.00004 -0.03404

Ac1 moved by 0.00476 0.00000 0.01422; energy -54361.634413
V1 -0.00011 0.00000 -0.00402
V2 0.00028 0.00000 0.00297
V3 -0.00020 0.00000 0.00494
V4 -0.00021 0.00000 0.00379
V5 0.00030 0.00000 0.00166
V6 -0.00014 0.00000 -0.00329
V7 0.00030 0.00000 -0.00873
V8 0.00142 0.00000 0.00980
V9 0.00137 0.00000 0.01053
Sn1 0.00860 -0.00004 0.03373
Sn2 0.00918 0.00004 0.03540
Ac1 -0.02078 0.00000 -0.08679
```

The force constants are Φ(iα, jβ) = −ΔF(jβ)/Δu(iα), with the forces at rest taken off. In the first cell the force on V1 changes by -0.10585 eV/Å along its shift, so its spring that way is 0.10585/0.015 = 7.057 eV/Å² from this one sense. The two senses are averaged, and symmetry supplies the other atoms.

An exact Φ is symmetric, and each row sums to zero over the atoms, since moving the whole crystal costs nothing. The raw one is asymmetric by 0.00052 eV/Å² in root mean square and 0.0044 at most, and its sums miss zero by up to 0.00029. Both faults were taken out. That repair, weighted by the masses and applied to a mode's eigenvector, measures the mode's noise, which is taken as no less than the root-mean-square asymmetry divided by the mode's mean mass, weighted by the squared displacements. For the lowest mode its size is 2.98e-05 eV/Å²/amu, which is worth 521.47 × √2.98e-05 = 2.8 cm⁻¹. A mode whose frequency is under its own noise can't be told from zero.

Each site's own block of Φ gives the springs that hold it when all other atoms stand still, and the frequencies at which it would rattle alone:

| Site | Atoms | Principal springs (eV/Å²) | Lone frequencies (cm⁻¹) |
| --- | --- | --- | --- |
| V1 | 2 | 6.75 9.01 9.01 | 190 219 219 |
| V2 | 2 | 7.45 7.45 11.32 | 199 199 246 |
| V3 | 2 | 9.34 9.34 10.24 | 223 223 234 |
| V7 | 1 | 9.02 10.57 10.57 | 219 238 238 |
| V8 | 2 | 6.85 7.66 7.66 | 191 202 202 |
| Sn1 | 2 | 6.96 6.96 10.69 | 126 126 157 |
| Ac1 | 1 | 4.36 4.36 6.10 | 72 72 85 |

#### The modes

Where an element has no stable isotope, one isotope's mass is used: Ac-227. Dividing Φ by the square roots of the two masses gives the dynamical matrix, whose eigenvalues are the squared frequencies. Three are the crystal's rigid translations, which leaves 33 optical modes. The matrix was first split by the point group's representations, so that each mode has a label however close two frequencies lie. By symmetry the optical modes are 5A1g + 5Eg, allowed in Raman spectra alone; 6A2u + 6Eu, allowed in infrared spectra alone.

For the highest mode the eigenvalue is 0.3395 eV/Å²/amu, and 521.47 × √0.3395 = 303.8 cm⁻¹. The number of atoms that take part is the inverse of the sum of the squares of their shares of the kinetic energy.

| Mode | cm⁻¹ | THz | Symmetry | Allowed in | Atoms taking part | Kinetic energy and motion |
| --- | --- | --- | --- | --- | --- | --- |
| 1 | 71.2 | 2.13 | Eu | infrared | 2.8 | Ac 58%, V 41% |
| 2 | 71.9 | 2.16 | Eg | Raman | 5.8 | Sn 51%, V 49% |
| 3 | 90.2 | 2.70 | A2u | infrared | 2.0 | Ac 70%, V 30% |
| 4 | 109.5 | 3.28 | A1g | Raman | 5.4 | Sn 55%, V 45% |
| 5 | 112.8 | 3.38 | Eu | infrared | 5.6 | Sn 52%, V 31%, Ac 17% |
| 6 | 139.0 | 4.17 | Eg | Raman | 6.5 | V 65%, Sn 35% |
| 7 | 162.8 | 4.88 | A2u | infrared | 4.5 | Sn 63%, V 31% |
| 8 | 165.7 | 4.97 | A1g | Raman | 7.2 | V 77%, Sn 23% |
| 9 | 188.9 | 5.66 | A1g | Raman | 3.2 | V 95% |
| 10 | 189.9 | 5.69 | Eu | infrared | 6.5 | V 83%, Sn 17% |
| 11 | 190.7 | 5.72 | A2u | infrared | 5.1 | V 99% |
| 12 | 201.2 | 6.03 | Eg | Raman | 7.4 | V 91% |
| 13 | 230.7 | 6.92 | A2u | infrared | 7.7 | V 96% |
| 14 | 234.5 | 7.03 | Eu | infrared | 3.6 | V 100% |
| 15 | 236.3 | 7.08 | A1g | Raman | 6.9 | V 89% |
| 16 | 241.3 | 7.23 | A2u | infrared | 2.3 | V 97% |
| 17 | 247.2 | 7.41 | Eg | Raman | 6.6 | V 96% |
| 18 | 251.3 | 7.53 | Eu | infrared | 4.5 | V 95% |
| 19 | 264.5 | 7.93 | Eg | Raman | 7.5 | V 99% |
| 20 | 272.3 | 8.16 | A1g | Raman | 4.5 | V 94% |
| 21 | 287.8 | 8.63 | Eu | infrared | 3.6 | V 100% |
| 22 | 303.8 | 9.11 | A2u | infrared | 5.8 | V 96% |

The eigenvectors of the lowest and highest modes follow, weighted by mass and of unit length, with one partner of any degenerate set:

| Atom | 71 cm⁻¹ (Eu) | 72 cm⁻¹ (Eg) | 90 cm⁻¹ (A2u) | 288 cm⁻¹ (Eu) | 304 cm⁻¹ (A2u) |
| --- | --- | --- | --- | --- | --- |
| V1 | -0.005 0.088 0.000 | 0.047 0.324 0.000 | 0.000 0.000 -0.216 | -0.104 0.043 0.000 | 0.000 0.000 -0.205 |
| V2 | -0.015 0.250 0.000 | -0.030 -0.208 0.000 | 0.000 0.000 -0.123 | -0.176 0.072 0.000 | 0.000 0.000 -0.453 |
| V3 | -0.016 0.273 0.000 | 0.017 0.114 0.000 | 0.000 0.000 -0.191 | 0.428 -0.176 0.000 | 0.000 0.000 0.452 |
| V4 | -0.016 0.273 0.000 | -0.017 -0.114 0.000 | 0.000 0.000 -0.191 | 0.428 -0.176 0.000 | 0.000 0.000 0.452 |
| V5 | -0.015 0.250 0.000 | 0.030 0.208 0.000 | 0.000 0.000 -0.123 | -0.176 0.072 0.000 | 0.000 0.000 -0.453 |
| V6 | -0.005 0.088 0.000 | -0.047 -0.324 0.000 | 0.000 0.000 -0.216 | -0.104 0.043 0.000 | 0.000 0.000 -0.205 |
| V7 | -0.017 0.277 0.000 | 0.000 0.000 0.000 | 0.000 0.000 -0.249 | -0.606 0.249 0.000 | 0.000 0.000 -0.178 |
| V8 | -0.009 0.148 0.000 | 0.040 0.277 0.000 | 0.000 0.000 -0.139 | 0.139 -0.057 0.000 | 0.000 0.000 0.119 |
| V9 | -0.009 0.148 0.000 | -0.040 -0.277 0.000 | 0.000 0.000 -0.139 | 0.139 -0.057 0.000 | 0.000 0.000 0.119 |
| Sn1 | 0.004 -0.063 0.000 | -0.073 -0.501 0.000 | 0.000 0.000 -0.057 | 0.011 -0.004 0.000 | 0.000 0.000 0.135 |
| Sn2 | 0.004 -0.063 0.000 | 0.073 0.501 0.000 | 0.000 0.000 -0.057 | 0.011 -0.004 0.000 | 0.000 0.000 0.135 |
| Ac1 | 0.045 -0.760 0.000 | 0.000 0.000 0.000 | 0.000 0.000 0.834 | -0.001 0.000 0.000 | 0.000 0.000 -0.028 |

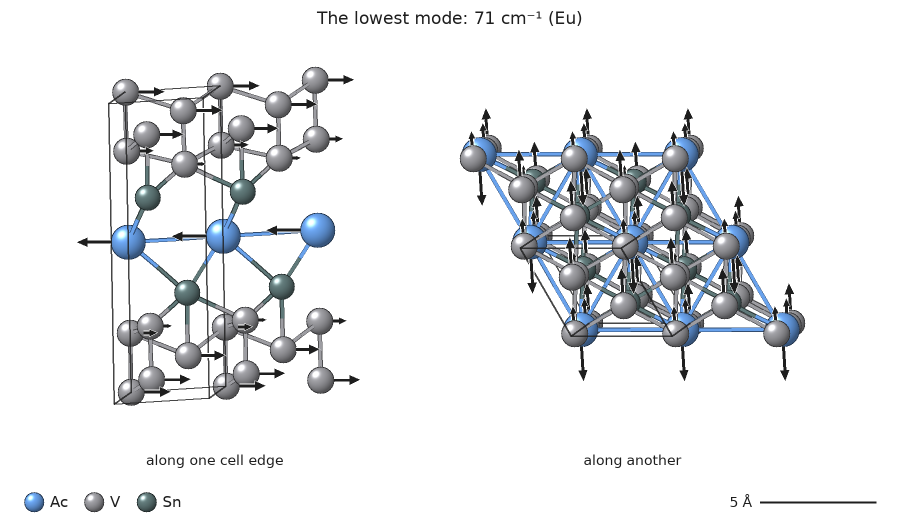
The lowest mode of ordering F1-1 (P-3m1), at 71 cm⁻¹ (Eu). Its kinetic energy and motion: Ac 58%, V 41%. One of its partners is drawn. The arrows give the atoms' displacements, much enlarged and seen along two edges of the cell. Those under 15% of the largest are left out.

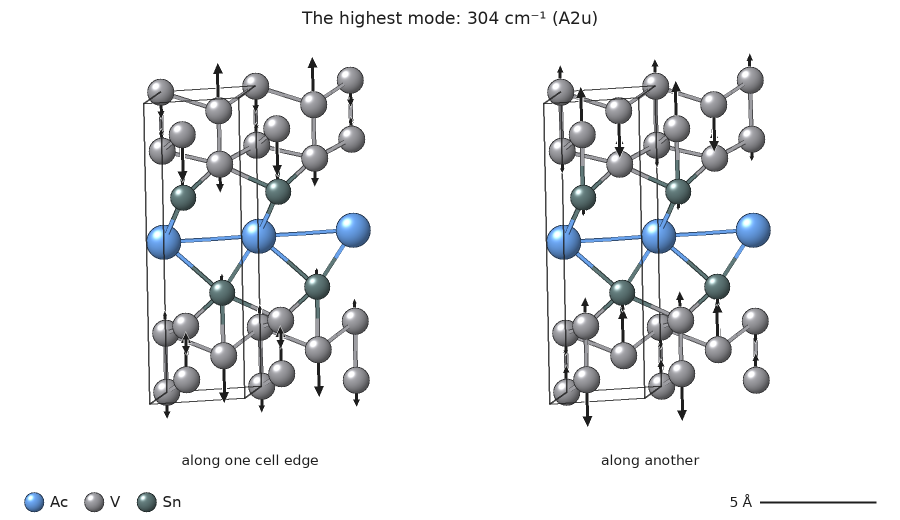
The highest mode of ordering F1-1 (P-3m1), at 304 cm⁻¹ (A2u). Its kinetic energy and motion: V 96%. The arrows give the atoms' displacements, much enlarged and seen along two edges of the cell. Those under 15% of the largest are left out.

#### Convergence and error bars

To test the settings, a mode was frozen in, by 0.03 Å for the atom that moves most, in both senses. The table has its normal coordinate Q in Å √amu, and the returned forces projected on it, in eV/(Å √amu). The frequency is 521.47 times the root of (F₋ − F₊)/2Q.

| Mode | k-mesh | Cutoff (eV) | Q | F₊ | F₋ | cm⁻¹ |
| --- | --- | --- | --- | --- | --- | --- |
| 71 cm⁻¹ (Eu) | 9×9×3 | 500 | 0.59369 | -0.011066 | 0.011066 | 71.19 |
| 71 cm⁻¹ (Eu) | 14×14×4 | 500 | 0.59369 | -0.011122 | 0.011122 | 71.37 |
| 71 cm⁻¹ (Eu) | 9×9×3 | 650 | 0.59369 | -0.011064 | 0.011064 | 71.19 |
| 304 cm⁻¹ (A2u) | 9×9×3 | 500 | 0.47267 | -0.160678 | 0.160679 | 304.04 |
| 304 cm⁻¹ (A2u) | 14×14×4 | 500 | 0.47267 | -0.160555 | 0.160556 | 303.92 |
| 304 cm⁻¹ (A2u) | 9×9×3 | 650 | 0.47267 | -0.160674 | 0.160674 | 304.04 |

So the mode at 71 cm⁻¹ (Eu) moves by 0.18 for the finer mesh, 0.01 for the higher cutoff, 0.00 for freezing the mode in place of single atoms and 0.06 for the noise in the force constants, which add in quadrature to ±0.2 cm⁻¹.

So the mode at 304 cm⁻¹ (A2u) moves by 0.12 for the finer mesh, 0.00 for the higher cutoff, 0.19 for freezing the mode in place of single atoms and 0.01 for the noise in the force constants, which add in quadrature to ±0.3 cm⁻¹.

The error bars are numerical, and rounded up. They leave out the functional's own error, which is usually the larger, and all effects of temperature.

#### Against the learned potential

The search for structures calculated the same modes in its learned interatomic potential, PET-OMat (pet-omat-s v1.0.0), an open potential that learned PBE, and returned the frequencies in the last column.

| Place | DFT (cm⁻¹) | Potential (cm⁻¹) |
| --- | --- | --- |
| 1 | 71 | 66 |
| 2 | 71 | 66 |
| 3 | 72 | 67 |
| 4 | 72 | 67 |
| 5 | 90 | 86 |
| 6 | 109 | 103 |
| 7 | 113 | 103 |
| 8 | 113 | 113 |
| 9 | 139 | 136 |
| 10 | 139 | 137 |
| 11 | 163 | 150 |
| 12 | 166 | 157 |
| 13 | 189 | 171 |
| 14 | 190 | 177 |
| 15 | 190 | 177 |
| 16 | 191 | 179 |
| 17 | 201 | 194 |
| 18 | 201 | 195 |
| 19 | 231 | 205 |
| 20 | 234 | 206 |
| 21 | 234 | 216 |
| 22 | 236 | 224 |
| 23 | 241 | 227 |
| 24 | 247 | 227 |
| 25 | 247 | 228 |
| 26 | 251 | 228 |
| 27 | 251 | 243 |
| 28 | 265 | 244 |
| 29 | 265 | 252 |
| 30 | 272 | 273 |
| 31 | 288 | 275 |
| 32 | 288 | 290 |
| 33 | 304 | 307 |

Paired in order of frequency, the learned potential's 33 optical modes differ from DFT's by 13 cm⁻¹ in root mean square, and by 29 at most. Above 100 cm⁻¹ the potential is 5.8% lower at the median. Its lowest is 66 cm⁻¹ and its highest 307. Each method is on its own relaxed cell.

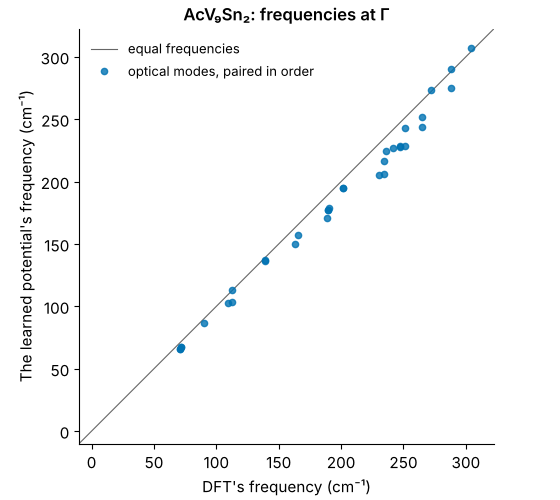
The optical frequencies at Γ of ordering F1-1 (P-3m1), in the learned potential against DFT, paired in order of frequency and not by symmetry. An imaginary frequency is drawn as negative.

### Ordering F1-2 (P-3m1)

#### The relaxed cell

A calculation with spin can converge on a state that isn't the lowest. No Hubbard U was used, and no other start of the spins was tried here. The relaxed cell has a net moment of 7.04 μB, with opposed moments (15 V up, 6 V down). An atom's moment is a sum in a sphere about it, so the atoms' needn't add up to the cell's.

Frequencies are curvatures of the energy at its minimum, and a low one moves a lot with a small error in the structure. So the cell and the atoms were relaxed again with the settings that give the forces: r²SCAN+rVV10 in our DFT code, with projector-augmented waves up to 500 eV and a mesh of 9×9×1 k-points through Γ. All the runs here are without spin–orbit coupling. Our DFT code's steps follow, between which the energy can also shift slightly as the basis follows the cell. The aim was forces under 0.004 eV/Å and stresses under 0.01 GPa.

| Step | Energy above the lowest (meV/atom) | Largest force component (eV/Å) | Pressure (GPa) |
| --- | --- | --- | --- |
| 1 | 0.158 | 0.0933 | -0.327 |
| 2 | 0.035 | 0.0521 | 0.171 |
| 3 | 0.013 | 0.0378 | 0.036 |
| 4 | 0.004 | 0.0117 | -0.022 |
| 5 | 0.001 | 0.0090 | 0.010 |
| 6 | 0.000 | 0.0017 | -0.006 |
| 7 | 0.019 | 0.0017 | -0.007 |

The volume went from 18.024 to 17.978 Å³ per atom. The total energy at rest is -4530.1348 eV per atom, which compares only with runs of the same build and settings. The space group is P-3m1 and the point group -3m. The primitive cell that it returned, averaged over that symmetry, has these vectors, as rows in Å. They fix the Cartesian axes x, y and z of every tensor below:

```
 4.3692   0.0000   0.0000
-2.1846   3.7838   0.0000
 0.0000   0.0000  39.1493
```

These are also the axes a, b and c to which the modes' labels refer.

| Atom | Fractional coordinates in the primitive cell | Moment (μB) |
| --- | --- | --- |
| V1 | 0.33333 0.66667 0.74757 | 1.44 |
| V2 | 0.33333 0.66667 0.97962 | -0.05 |
| V3 | 0.33333 0.66667 0.68735 | -0.04 |
| V4 | 0.33333 0.66667 0.91950 | 1.41 |
| V5 | 0.66667 0.33333 0.95952 | -1.12 |
| V6 | 0.66667 0.33333 0.70734 | -1.11 |
| V7 | 0.00000 0.00000 0.00000 | 0.56 |
| V8 | 0.00000 0.00000 0.73222 | 0.31 |
| V9 | 0.00000 0.00000 0.93469 | 0.41 |
| V10 | 0.00000 0.00000 0.39872 | 0.60 |
| V11 | 0.66667 0.33333 0.64647 | -0.03 |
| V12 | 0.33333 0.66667 0.35353 | -0.03 |
| V13 | 0.66667 0.33333 0.58681 | 1.37 |
| V14 | 0.33333 0.66667 0.62617 | -1.17 |
| V15 | 0.66667 0.33333 0.37383 | -1.17 |
| V16 | 0.00000 0.00000 0.66705 | 0.59 |
| V17 | 0.33333 0.66667 0.41319 | 1.37 |
| V18 | 0.00000 0.00000 0.60128 | 0.60 |
| V19 | 0.33333 0.66667 0.29266 | -1.11 |
| V20 | 0.33333 0.66667 0.04048 | -1.12 |
| V21 | 0.66667 0.33333 0.08050 | 1.41 |
| V22 | 0.66667 0.33333 0.31265 | -0.04 |
| V23 | 0.66667 0.33333 0.02038 | -0.05 |
| V24 | 0.66667 0.33333 0.25243 | 1.44 |
| V25 | 0.00000 0.00000 0.33295 | 0.59 |
| V26 | 0.00000 0.00000 0.06531 | 0.41 |
| V27 | 0.00000 0.00000 0.26778 | 0.31 |
| Sn1 | 0.66667 0.33333 0.77703 | -0.03 |
| Sn2 | 0.66667 0.33333 0.88986 | -0.03 |
| Sn3 | 0.66667 0.33333 0.44363 | -0.03 |
| Sn4 | 0.33333 0.66667 0.55637 | -0.03 |
| Sn5 | 0.33333 0.66667 0.11014 | -0.03 |
| Sn6 | 0.33333 0.66667 0.22297 | -0.03 |
| Ac1 | 0.00000 0.00000 0.83341 | -0.03 |
| Ac2 | 0.00000 0.00000 0.50000 | -0.02 |
| Ac3 | 0.00000 0.00000 0.16659 | -0.03 |

The spins are collinear and not all parallel, with 7.0 μB in the cell: opposed moments (15 V up, 6 V down); the magnetic calculations found this polymorph's lowest order in another arrangement of its atoms, so it isn't used here.

The tensors are averaged over the crystal's symmetry without its spins, which this order may break slightly.

On the 9×9×1 k-mesh, r²SCAN+rVV10 gives this structure no gap. The levels are filled as a metal's, with a Gaussian smearing of 0.1 eV, and the frequencies can depend on both that width and the mesh. The response to an electric field wasn't calculated, as that is done here only for gaps above 0.3 eV.

#### Displaced cells and force constants

Each atom that symmetry doesn't relate to an earlier one was moved by 0.015 Å, in as many directions as its site's symmetry needs, and in both senses unless symmetry turns one into the other. That takes 36 cells, where there would be 216 without symmetry. Our DFT code returned these energies in eV (at zero smearing) and forces along x, y and z in eV/Å, with the shifts in Å:

```
at rest; energy -163084.854366
V1 0.00000 0.00000 0.00075
V2 0.00000 0.00000 0.00022
V3 0.00000 0.00000 0.00007
V4 0.00000 0.00000 -0.00045
V5 0.00000 0.00000 0.00014
V6 0.00000 0.00000 -0.00132
V7 0.00000 0.00000 0.00000
V8 0.00000 0.00000 -0.00016
V9 0.00000 0.00000 0.00028
V10 0.00000 0.00000 0.00040
V11 0.00000 0.00000 0.00172
V12 0.00000 0.00000 -0.00172
V13 0.00000 0.00000 0.00025
V14 0.00000 0.00000 0.00093
V15 0.00000 0.00000 -0.00093
V16 0.00000 0.00000 -0.00116
V17 0.00000 0.00000 -0.00025
V18 0.00000 0.00000 -0.00040
V19 0.00000 0.00000 0.00132
V20 0.00000 0.00000 -0.00014
V21 0.00000 0.00000 0.00045
V22 0.00000 0.00000 -0.00007
V23 0.00000 0.00000 -0.00022
V24 0.00000 0.00000 -0.00075
V25 0.00000 0.00000 0.00116
V26 0.00000 0.00000 -0.00028
V27 0.00000 0.00000 0.00016
Sn1 0.00000 0.00000 0.00023
Sn2 0.00000 0.00000 -0.00026
Sn3 0.00000 0.00000 0.00038
Sn4 0.00000 0.00000 -0.00038
Sn5 0.00000 0.00000 0.00026
Sn6 0.00000 0.00000 -0.00023
Ac1 0.00000 0.00000 -0.00021
Ac2 0.00000 0.00000 0.00000
Ac3 0.00000 0.00000 0.00021

V1 moved by 0.00166 0.00000 0.01491; energy -163084.853781
V1 -0.01534 0.00001 -0.09186
V2 0.00000 0.00000 -0.00016
V3 0.00138 0.00000 0.04718
V4 0.00001 0.00000 0.00011
V5 0.00002 0.00000 -0.00044
V6 0.00139 0.00000 0.00199
V7 0.00001 0.00000 -0.00149
V8 0.00522 0.00001 0.01413
V9 0.00001 0.00000 0.00290
V10 0.00000 0.00000 0.00097
V11 -0.00007 0.00000 0.00757
V12 0.00000 0.00000 -0.00161
V13 0.00007 0.00000 -0.00053
V14 -0.00013 0.00000 -0.00981
V15 0.00001 0.00000 -0.00120
V16 -0.00013 0.00000 0.01127
V17 0.00000 0.00000 -0.00016
V18 -0.00008 0.00000 -0.00480
V19 0.00000 0.00000 0.00160
V20 -0.00001 0.00000 0.00032
V21 0.00000 0.00000 -0.00030
V22 -0.00001 0.00000 -0.00017
V23 -0.00001 0.00000 0.00016
V24 0.00000 0.00000 -0.00123
V25 0.00000 0.00000 0.00105
V26 0.00000 0.00000 -0.00019
V27 0.00000 0.00000 -0.00020
Sn1 0.00766 -0.00002 0.02571
Sn2 -0.00001 0.00000 -0.00143
Sn3 0.00000 0.00000 0.00064
Sn4 -0.00005 0.00000 -0.00061
Sn5 0.00000 0.00000 0.00016
Sn6 0.00000 0.00000 -0.00018
Ac1 0.00004 0.00000 0.00116
Ac2 0.00000 0.00000 -0.00139
Ac3 0.00000 0.00000 0.00081

V1 moved by -0.00166 0.00000 -0.01491; energy -163084.853524
V1 0.01517 0.00001 0.09536
V2 0.00000 0.00000 0.00056
V3 -0.00135 0.00000 -0.04872
V4 -0.00002 0.00000 -0.00074
V5 -0.00002 0.00000 0.00079
V6 -0.00149 0.00000 -0.00498
V7 -0.00001 0.00000 0.00159
V8 -0.00541 0.00001 -0.01345
V9 -0.00001 0.00000 -0.00260
V10 0.00000 0.00000 -0.00009
V11 0.00009 0.00000 -0.00440
V12 0.00000 0.00000 -0.00187
V13 -0.00007 0.00000 0.00102
V14 0.00014 0.00000 0.01197
V15 -0.00001 0.00000 -0.00066
V16 0.00013 0.00000 -0.01440
V17 0.00000 0.00000 -0.00038
V18 0.00006 0.00000 0.00404
V19 0.00000 0.00000 0.00105
V20 0.00001 0.00000 -0.00059
V21 0.00000 0.00000 0.00119
V22 0.00001 0.00000 0.00005
V23 0.00001 0.00000 -0.00063
V24 0.00000 0.00000 -0.00027
V25 0.00000 0.00000 0.00124
V26 0.00000 0.00000 -0.00025
V27 0.00000 0.00000 0.00051
Sn1 -0.00729 -0.00002 -0.02611
Sn2 0.00001 0.00000 0.00040
Sn3 0.00000 0.00000 0.00008
Sn4 0.00005 0.00000 -0.00026
Sn5 0.00000 0.00000 0.00035
Sn6 0.00000 0.00000 -0.00027
Ac1 -0.00001 0.00000 -0.00068
Ac2 0.00000 0.00000 0.00155
Ac3 0.00000 0.00000 -0.00040

V2 moved by 0.00166 0.00000 0.01491; energy -163084.853774
V1 0.00000 0.00000 0.00034
V2 -0.01610 0.00000 -0.15573
V3 -0.00002 0.00000 -0.00007
V4 0.00141 0.00000 0.04602
V5 0.00638 0.00000 0.01614
V6 0.00001 0.00000 -0.00234
V7 0.00610 0.00000 0.02877
V8 0.00002 0.00000 0.00132
V9 0.00035 0.00001 0.00763
V10 0.00001 0.00000 0.00065
V11 0.00001 0.00000 0.00206
V12 -0.00001 0.00000 -0.00163
V13 -0.00001 0.00000 0.00045
V14 -0.00001 0.00000 0.00113
V15 0.00000 0.00000 -0.00119
V16 0.00001 0.00000 -0.00128
V17 0.00000 0.00000 -0.00038
V18 0.00000 0.00000 -0.00077
V19 0.00000 0.00000 0.00153
V20 0.00056 0.00000 0.04768
V21 -0.00009 0.00000 0.00776
V22 0.00001 0.00000 0.00015
V23 0.00094 -0.00001 -0.00567
V24 -0.00001 0.00000 -0.00033
V25 0.00000 0.00000 0.00088
V26 0.00034 0.00000 0.00509
V27 0.00001 0.00000 0.00000
Sn1 -0.00002 0.00000 0.00009
Sn2 0.00012 0.00000 -0.00001
Sn3 -0.00001 0.00000 0.00025
Sn4 0.00000 0.00000 -0.00043
Sn5 0.00004 0.00000 -0.00111
Sn6 0.00000 0.00000 -0.00035
Ac1 -0.00004 0.00000 0.00316
Ac2 0.00000 0.00000 0.00029
Ac3 -0.00002 0.00000 -0.00005

V2 moved by -0.00166 0.00000 -0.01491; energy -163084.852583
V1 0.00000 0.00000 0.00110
V2 0.01590 0.00000 0.15291
V3 0.00002 0.00000 0.00021
V4 -0.00135 0.00000 -0.04933
V5 -0.00642 0.00000 -0.01761
V6 -0.00001 0.00000 -0.00022
V7 -0.00608 0.00000 -0.02696
V8 -0.00002 0.00000 -0.00162
V9 -0.00038 0.00001 -0.00667
V10 -0.00001 0.00000 0.00007
V11 -0.00001 0.00000 0.00138
V12 0.00001 0.00000 -0.00179
V13 0.00001 0.00000 -0.00001
V14 0.00001 0.00000 0.00070
V15 0.00000 0.00000 -0.00062
V16 -0.00001 0.00000 -0.00107
V17 0.00000 0.00000 -0.00007
V18 0.00000 0.00000 0.00003
V19 0.00000 0.00000 0.00105
V20 -0.00056 0.00000 -0.04458
V21 0.00006 0.00000 -0.00583
V22 -0.00001 0.00000 -0.00029
V23 -0.00080 0.00000 0.00622
V24 0.00001 0.00000 -0.00118
V25 0.00000 0.00000 0.00138
V26 -0.00031 0.00000 -0.00591
V27 -0.00001 0.00000 0.00044
Sn1 0.00002 0.00000 0.00044
Sn2 -0.00012 0.00000 -0.00028
Sn3 0.00001 0.00000 0.00051
Sn4 0.00000 0.00000 -0.00034
Sn5 -0.00003 0.00000 0.00163
Sn6 -0.00001 0.00000 -0.00012
Ac1 0.00003 0.00000 -0.00371
Ac2 0.00000 0.00000 -0.00026
Ac3 0.00002 0.00000 0.00040

V3 moved by 0.00166 0.00000 0.01491; energy -163084.852667
V1 0.00133 0.00000 0.05000
V2 -0.00002 0.00000 0.00008
V3 -0.01564 0.00001 -0.15046
V4 0.00000 0.00000 -0.00085
V5 0.00001 0.00000 -0.00092
V6 0.00640 0.00000 0.01890
V7 0.00001 0.00000 -0.00043
V8 0.00028 0.00001 0.00689
V9 0.00002 0.00000 0.00190
V10 0.00001 0.00000 0.00012
V11 0.00085 0.00000 -0.00697
V12 -0.00001 0.00000 -0.00122
V13 -0.00013 0.00000 0.00575
V14 0.00051 0.00000 0.04397
V15 0.00001 0.00000 -0.00035
V16 0.00599 0.00000 0.02527
V17 0.00000 0.00000 -0.00053
V18 0.00031 0.00000 0.00467
V19 0.00000 0.00000 0.00123
V20 -0.00001 0.00000 0.00005
V21 -0.00001 0.00000 0.00032
V22 0.00000 0.00000 -0.00038
V23 0.00001 0.00000 -0.00002
V24 -0.00001 0.00000 -0.00091
V25 0.00000 0.00000 0.00126
V26 0.00000 0.00000 -0.00018
V27 0.00000 0.00000 0.00013
Sn1 0.00011 0.00000 0.00060
Sn2 -0.00002 0.00000 -0.00045
Sn3 -0.00001 0.00000 0.00086
Sn4 0.00002 0.00000 -0.00172
Sn5 0.00000 0.00000 0.00029
Sn6 0.00000 0.00000 -0.00029
Ac1 -0.00003 0.00000 0.00345
Ac2 0.00000 0.00000 -0.00046
Ac3 0.00000 0.00000 0.00041

V3 moved by -0.00166 0.00000 -0.01491; energy -163084.853764
V1 -0.00140 0.00000 -0.04592
V2 0.00002 0.00000 0.00035
V3 0.01589 0.00001 0.15379
V4 0.00000 0.00000 -0.00003
V5 -0.00001 0.00000 0.00115
V6 -0.00638 0.00000 -0.01968
V7 -0.00001 0.00000 0.00042
V8 -0.00027 0.00001 -0.00758
V9 -0.00002 0.00000 -0.00132
V10 -0.00001 0.00000 0.00067
V11 -0.00099 0.00000 0.00954
V12 0.00001 0.00000 -0.00229
V13 0.00015 0.00000 -0.00630
V14 -0.00052 0.00000 -0.04550
V15 -0.00001 0.00000 -0.00147
V16 -0.00602 0.00000 -0.02944
V17 0.00000 0.00000 0.00003
V18 -0.00036 0.00000 -0.00540
V19 0.00000 0.00000 0.00144
V20 0.00001 0.00000 -0.00030
V21 0.00001 0.00000 0.00058
V22 0.00000 0.00000 0.00022
V23 -0.00001 0.00000 -0.00044
V24 0.00001 0.00000 -0.00064
V25 0.00000 0.00000 0.00106
V26 0.00000 0.00000 -0.00036
V27 0.00000 0.00000 0.00024
Sn1 -0.00012 0.00000 -0.00036
Sn2 0.00002 0.00000 -0.00013
Sn3 0.00001 0.00000 -0.00017
Sn4 -0.00004 0.00000 0.00083
Sn5 0.00000 0.00000 0.00024
Sn6 0.00000 0.00000 -0.00017
Ac1 0.00003 0.00000 -0.00375
Ac2 0.00000 0.00000 0.00064
Ac3 0.00000 0.00000 0.00002

V4 moved by 0.00166 0.00000 0.01491; energy -163084.853607
V1 0.00001 0.00000 0.00110
V2 0.00137 0.00000 0.04878
V3 0.00000 0.00000 -0.00031
V4 -0.01507 0.00001 -0.09661
V5 0.00148 0.00000 0.00317
V6 0.00002 0.00000 -0.00186
V7 -0.00012 0.00000 0.01458
V8 0.00001 0.00000 0.00277
V9 0.00542 0.00001 0.01343
V10 0.00000 0.00000 0.00092
V11 -0.00001 0.00000 0.00225
V12 0.00000 0.00000 -0.00179
V13 0.00000 0.00000 0.00021
V14 -0.00001 0.00000 0.00145
V15 0.00000 0.00000 -0.00074
V16 0.00001 0.00000 -0.00256
V17 -0.00001 0.00000 -0.00059
V18 0.00000 0.00000 -0.00129
V19 -0.00001 0.00000 0.00093
V20 -0.00017 0.00000 -0.01099
V21 0.00007 0.00000 0.00114
V22 -0.00001 0.00000 -0.00018
V23 -0.00008 0.00000 0.00669
V24 0.00000 0.00000 -0.00147
V25 0.00000 0.00000 0.00001
V26 -0.00007 0.00000 -0.00687
V27 0.00001 0.00000 0.00198
Sn1 -0.00001 0.00000 -0.00003
Sn2 0.00718 -0.00002 0.02757
Sn3 0.00000 0.00000 0.00018
Sn4 0.00000 0.00000 -0.00068
Sn5 -0.00006 0.00000 0.00013
Sn6 0.00000 0.00000 -0.00015
Ac1 0.00002 0.00000 -0.00114
Ac2 0.00000 0.00000 0.00098
Ac3 0.00001 0.00000 -0.00101

V4 moved by -0.00166 0.00000 -0.01491; energy -163084.853686
V1 -0.00001 0.00000 0.00029
V2 -0.00140 0.00000 -0.04657
V3 0.00000 0.00000 0.00052
V4 0.01522 0.00001 0.09314
V5 -0.00139 0.00000 -0.00271
V6 -0.00002 0.00000 -0.00067
V7 0.00011 0.00000 -0.01420
V8 -0.00001 0.00000 -0.00323
V9 -0.00522 0.00001 -0.01322
V10 0.00000 0.00000 -0.00026
V11 0.00001 0.00000 0.00114
V12 0.00000 0.00000 -0.00164
V13 0.00000 0.00000 0.00025
V14 0.00001 0.00000 0.00027
V15 0.00000 0.00000 -0.00112
V16 -0.00001 0.00000 0.00029
V17 0.00001 0.00000 0.00020
V18 -0.00001 0.00000 0.00050
V19 0.00001 0.00000 0.00165
V20 0.00015 0.00000 0.01036
V21 -0.00008 0.00000 -0.00024
V22 0.00001 0.00000 0.00010
V23 0.00007 0.00000 -0.00693
V24 0.00000 0.00000 0.00002
V25 0.00000 0.00000 0.00238
V26 0.00008 0.00000 0.00645
V27 -0.00001 0.00000 -0.00170
Sn1 0.00001 0.00000 0.00100
Sn2 -0.00755 -0.00002 -0.02707
Sn3 0.00000 0.00000 0.00059
Sn4 0.00000 0.00000 -0.00006
Sn5 0.00006 0.00000 0.00052
Sn6 0.00000 0.00000 -0.00026
Ac1 -0.00004 0.00000 -0.00011
Ac2 0.00000 0.00000 -0.00100
Ac3 -0.00001 0.00000 0.00132

V5 moved by 0.00166 0.00000 0.01491; energy -163084.853398
V1 0.00002 0.00000 0.00014
V2 0.00649 0.00000 0.01665
V3 0.00001 0.00000 -0.00097
V4 0.00141 0.00000 0.00235
V5 -0.01240 0.00000 -0.17546
V6 -0.00002 0.00000 -0.00244
V7 0.00170 0.00000 0.00287
V8 0.00004 0.00000 0.00191
V9 0.00333 0.00000 0.02909
V10 0.00000 0.00000 0.00018
V11 0.00000 0.00000 0.00213
V12 0.00000 0.00000 -0.00207
V13 -0.00001 0.00000 0.00008
V14 0.00000 0.00000 0.00152
V15 0.00001 0.00000 -0.00078
V16 -0.00001 0.00000 -0.00134
V17 0.00000 0.00000 -0.00035
V18 0.00000 0.00000 0.00001
V19 0.00000 0.00000 0.00173
V20 -0.00074 0.00000 0.00428
V21 -0.00017 0.00000 -0.01016
V22 -0.00001 0.00000 0.00010
V23 0.00059 0.00000 0.04763
V24 -0.00001 0.00000 -0.00027
V25 0.00000 0.00000 0.00170
V26 -0.00017 0.00000 0.00762
V27 0.00000 0.00000 -0.00075
Sn1 -0.00003 0.00000 0.00035
Sn2 -0.00020 0.00000 0.07176
Sn3 0.00000 0.00000 0.00028
Sn4 0.00000 0.00000 -0.00033
Sn5 0.00009 0.00000 -0.00014
Sn6 0.00000 0.00000 -0.00024
Ac1 0.00010 0.00000 0.00281
Ac2 0.00000 0.00000 0.00005
Ac3 0.00001 0.00000 0.00007

V5 moved by -0.00166 0.00000 -0.01491; energy -163084.852647
V1 -0.00002 0.00000 0.00139
V2 -0.00631 0.00000 -0.01709
V3 -0.00001 0.00000 0.00111
V4 -0.00146 0.00000 -0.00356
V5 0.01220 0.00000 0.17701
V6 0.00001 0.00000 -0.00012
V7 -0.00159 0.00000 -0.00336
V8 -0.00004 0.00000 -0.00235
V9 -0.00341 0.00000 -0.02893
V10 0.00000 0.00000 0.00060
V11 0.00000 0.00000 0.00132
V12 0.00000 0.00000 -0.00138
V13 0.00001 0.00000 0.00040
V14 0.00000 0.00000 0.00031
V15 -0.00001 0.00000 -0.00108
V16 0.00002 0.00000 -0.00095
V17 0.00000 0.00000 -0.00012
V18 -0.00001 0.00000 -0.00076
V19 0.00000 0.00000 0.00087
V20 0.00072 0.00000 -0.00326
V21 0.00015 0.00000 0.01127
V22 0.00001 0.00000 -0.00025
V23 -0.00053 0.00000 -0.04463
V24 0.00001 0.00000 -0.00121
V25 0.00000 0.00000 0.00066
V26 0.00015 0.00000 -0.00854
V27 0.00000 0.00000 0.00106
Sn1 0.00003 0.00000 0.00003
Sn2 0.00028 0.00000 -0.07616
Sn3 0.00000 0.00000 0.00050
Sn4 0.00000 0.00000 -0.00043
Sn5 -0.00008 0.00000 0.00075
Sn6 -0.00001 0.00000 -0.00020
Ac1 -0.00011 0.00000 -0.00324
Ac2 0.00000 0.00000 -0.00007
Ac3 -0.00001 0.00000 0.00043

V6 moved by 0.00166 0.00000 0.01491; energy -163084.852637
V1 0.00147 0.00000 0.00445
V2 0.00001 0.00000 -0.00084
V3 0.00631 0.00000 0.01982
V4 0.00002 0.00000 -0.00107
V5 -0.00001 0.00000 -0.00104
V6 -0.01215 0.00000 -0.17541
V7 -0.00002 0.00000 -0.00035
V8 0.00338 0.00000 0.02907
V9 0.00004 0.00000 0.00270
V10 0.00000 0.00000 -0.00051
V11 0.00048 0.00000 0.04462
V12 -0.00001 0.00000 -0.00207
V13 -0.00016 0.00000 -0.01226
V14 -0.00065 0.00000 0.00064
V15 -0.00002 0.00000 -0.00049
V16 0.00153 0.00000 0.00140
V17 0.00001 0.00000 0.00003
V18 -0.00011 0.00000 0.00924
V19 0.00001 0.00000 0.00162
V20 0.00000 0.00000 0.00030
V21 -0.00001 0.00000 0.00009
V22 0.00000 0.00000 -0.00018
V23 0.00000 0.00000 0.00001
V24 0.00000 0.00000 -0.00047
V25 0.00000 0.00000 0.00148
V26 0.00000 0.00000 0.00045
V27 0.00000 0.00000 -0.00004
Sn1 -0.00031 0.00000 0.07635
Sn2 -0.00003 0.00000 -0.00002
Sn3 -0.00002 0.00000 0.00056
Sn4 0.00009 0.00000 -0.00093
Sn5 0.00000 0.00000 0.00042
Sn6 0.00000 0.00000 -0.00020
Ac1 0.00013 0.00000 0.00307
Ac2 0.00002 0.00000 -0.00057
Ac3 0.00000 0.00000 0.00012

V6 moved by -0.00166 0.00000 -0.01491; energy -163084.853478
V1 -0.00141 0.00000 -0.00255
V2 -0.00001 0.00000 0.00128
V3 -0.00648 0.00000 -0.01876
V4 -0.00002 0.00000 0.00012
V5 0.00002 0.00000 0.00128
V6 0.01237 0.00000 0.17165
V7 0.00002 0.00000 0.00031
V8 -0.00330 0.00000 -0.02902
V9 -0.00004 0.00000 -0.00203
V10 0.00000 0.00000 0.00121
V11 -0.00056 0.00000 -0.04451
V12 0.00001 0.00000 -0.00134
V13 0.00019 0.00000 0.01234
V14 0.00069 0.00000 -0.00046
V15 0.00002 0.00000 -0.00128
V16 -0.00165 0.00000 -0.00342
V17 -0.00001 0.00000 -0.00052
V18 0.00013 0.00000 -0.00929
V19 -0.00001 0.00000 0.00098
V20 0.00000 0.00000 -0.00056
V21 0.00001 0.00000 0.00080
V22 0.00000 0.00000 0.00002
V23 0.00000 0.00000 -0.00046
V24 0.00000 0.00000 -0.00105
V25 0.00000 0.00000 0.00087
V26 0.00000 0.00000 -0.00103
V27 0.00000 0.00000 0.00037
Sn1 0.00023 0.00000 -0.07204
Sn2 0.00003 0.00000 -0.00043
Sn3 0.00001 0.00000 0.00019
Sn4 -0.00010 0.00000 0.00002
Sn5 0.00000 0.00000 0.00011
Sn6 0.00000 0.00000 -0.00025
Ac1 -0.00012 0.00000 -0.00347
Ac2 -0.00001 0.00000 0.00057
Ac3 0.00000 0.00000 0.00032

V7 moved by 0.00166 0.00000 0.01491; energy -163084.853346
V1 0.00001 0.00000 -0.00068
V2 0.00607 0.00000 0.02770
V3 0.00001 0.00000 -0.00032
V4 -0.00013 0.00000 0.01411
V5 0.00161 0.00001 0.00328
V6 -0.00002 0.00000 -0.00164
V7 -0.01818 0.00000 -0.13547
V8 0.00000 0.00000 0.00330
V9 0.00158 0.00000 0.02444
V10 0.00000 0.00000 0.00083
V11 0.00000 0.00000 0.00180
V12 -0.00001 0.00000 -0.00168
V13 0.00001 0.00000 -0.00023
V14 0.00000 0.00000 0.00179
V15 0.00000 0.00000 -0.00005
V16 0.00000 0.00000 -0.00322
V17 0.00001 0.00000 -0.00075
V18 0.00000 0.00000 -0.00024
V19 -0.00002 0.00000 0.00098
V20 0.00167 -0.00001 0.00299
V21 -0.00010 0.00000 0.01469
V22 0.00001 0.00000 -0.00054
V23 0.00611 0.00000 0.02803
V24 0.00001 0.00000 -0.00243
V25 0.00000 0.00000 -0.00096
V26 0.00161 0.00000 0.02640
V27 0.00000 0.00000 0.00370
Sn1 0.00000 0.00000 -0.00007
Sn2 -0.00015 0.00000 0.00003
Sn3 0.00000 0.00000 0.00012
Sn4 0.00000 0.00000 -0.00065
Sn5 -0.00015 0.00000 0.00047
Sn6 0.00000 0.00000 -0.00059
Ac1 0.00003 0.00000 -0.00356
Ac2 0.00000 0.00000 0.00125
Ac3 0.00003 0.00000 -0.00282

V8 moved by 0.00166 0.00000 0.01491; energy -163084.853359
V1 0.00534 -0.00001 0.01381
V2 0.00002 0.00000 0.00168
V3 0.00027 0.00000 0.00757
V4 0.00001 0.00000 0.00248
V5 0.00004 0.00000 0.00245
V6 0.00331 0.00000 0.02695
V7 0.00000 0.00000 0.00360
V8 -0.01262 0.00001 -0.10391
V9 -0.00009 0.00000 -0.00822
V10 0.00001 0.00000 0.00156
V11 0.00028 0.00000 0.00677
V12 0.00001 0.00000 -0.00203
V13 -0.00001 0.00000 -0.00327
V14 -0.00016 0.00000 0.00983
V15 0.00000 0.00000 -0.00070
V16 0.00158 0.00000 0.02671
V17 0.00000 0.00000 -0.00159
V18 -0.00010 0.00000 -0.00641
V19 0.00000 0.00000 0.00110
V20 0.00000 0.00000 -0.00114
V21 0.00001 0.00000 0.00235
V22 0.00000 0.00000 -0.00011
V23 0.00001 0.00000 -0.00046
V24 0.00000 0.00000 -0.00109
V25 0.00000 0.00000 -0.00021
V26 -0.00001 0.00000 -0.00256
V27 0.00000 0.00000 0.00198
Sn1 0.00165 0.00000 0.01448
Sn2 0.00006 0.00000 0.00126
Sn3 0.00000 0.00000 -0.00043
Sn4 0.00000 0.00000 -0.00098
Sn5 0.00001 0.00000 0.00011
Sn6 0.00000 0.00000 -0.00021
Ac1 0.00041 0.00000 0.00590
Ac2 -0.00001 0.00000 0.00332
Ac3 0.00000 0.00000 -0.00059

V8 moved by -0.00166 0.00000 -0.01491; energy -163084.853806
V1 -0.00529 -0.00001 -0.01366
V2 -0.00002 0.00000 -0.00122
V3 -0.00029 0.00000 -0.00696
V4 -0.00001 0.00000 -0.00342
V5 -0.00004 0.00000 -0.00182
V6 -0.00336 0.00000 -0.03110
V7 0.00000 0.00000 -0.00336
V8 0.01254 0.00001 0.10819
V9 0.00009 0.00000 0.00801
V10 -0.00001 0.00000 -0.00075
V11 -0.00029 0.00000 -0.00345
V12 -0.00001 0.00000 -0.00148
V13 0.00001 0.00000 0.00406
V14 0.00017 0.00000 -0.00822
V15 0.00000 0.00000 -0.00117
V16 -0.00163 0.00000 -0.03196
V17 0.00001 0.00000 0.00110
V18 0.00008 0.00000 0.00485
V19 0.00000 0.00000 0.00151
V20 0.00000 0.00000 0.00064
V21 -0.00001 0.00000 -0.00133
V22 0.00000 0.00000 0.00004
V23 -0.00001 0.00000 -0.00006
V24 0.00000 0.00000 -0.00033
V25 0.00000 0.00000 0.00252
V26 0.00001 0.00000 0.00230
V27 0.00000 0.00000 -0.00165
Sn1 -0.00151 0.00000 -0.01326
Sn2 -0.00007 0.00000 -0.00189
Sn3 0.00000 0.00000 0.00118
Sn4 0.00001 0.00000 0.00028
Sn5 0.00000 0.00000 0.00048
Sn6 0.00000 0.00000 -0.00021
Ac1 -0.00038 0.00000 -0.00544
Ac2 0.00000 0.00000 -0.00322
Ac3 0.00000 0.00000 0.00080

V9 moved by 0.00166 0.00000 0.01491; energy -163084.853825
V1 0.00001 0.00000 0.00353
V2 0.00037 0.00000 0.00712
V3 0.00002 0.00000 0.00169
V4 0.00528 -0.00001 0.01340
V5 0.00339 0.00000 0.02996
V6 0.00004 0.00000 0.00092
V7 0.00163 0.00000 0.02697
V8 -0.00009 0.00000 -0.00792
V9 -0.01262 0.00001 -0.10701
V10 -0.00001 0.00000 0.00058
V11 0.00001 0.00000 0.00110
V12 0.00001 0.00000 -0.00164
V13 0.00001 0.00000 0.00070
V14 0.00000 0.00000 -0.00041
V15 0.00000 0.00000 -0.00149
V16 0.00000 0.00000 0.00149
V17 0.00000 0.00000 0.00018
V18 -0.00001 0.00000 -0.00092
V19 0.00000 0.00000 0.00203
V20 -0.00017 0.00000 0.00798
V21 -0.00007 0.00000 -0.00628
V22 0.00000 0.00000 0.00004
V23 0.00033 0.00000 0.00536
V24 0.00001 0.00000 -0.00067
V25 0.00000 0.00000 0.00241
V26 -0.00006 0.00000 -0.00069
V27 -0.00001 0.00000 -0.00228
Sn1 0.00006 0.00000 0.00159
Sn2 0.00147 0.00000 0.01346
Sn3 0.00000 0.00000 0.00073
Sn4 0.00000 0.00000 -0.00005
Sn5 -0.00001 0.00000 0.00058
Sn6 0.00000 0.00000 -0.00065
Ac1 0.00039 0.00000 0.00672
Ac2 0.00000 0.00000 -0.00152
Ac3 0.00000 0.00000 0.00299

V9 moved by -0.00166 0.00000 -0.01491; energy -163084.853346
V1 -0.00001 0.00000 -0.00193
V2 -0.00037 0.00000 -0.00727
V3 -0.00002 0.00000 -0.00152
V4 -0.00534 -0.00001 -0.01326
V5 -0.00335 0.00000 -0.02799
V6 -0.00004 0.00000 -0.00379
V7 -0.00157 0.00000 -0.02386
V8 0.00009 0.00000 0.00829
V9 0.01272 0.00001 0.10277
V10 0.00001 0.00000 0.00024
V11 -0.00001 0.00000 0.00245
V12 -0.00001 0.00000 -0.00186
V13 -0.00001 0.00000 -0.00025
V14 0.00000 0.00000 0.00235
V15 0.00000 0.00000 -0.00032
V16 0.00000 0.00000 -0.00409
V17 0.00000 0.00000 -0.00067
V18 0.00001 0.00000 -0.00017
V19 0.00000 0.00000 0.00054
V20 0.00015 0.00000 -0.00805
V21 0.00008 0.00000 0.00709
V22 0.00000 0.00000 -0.00015
V23 -0.00032 0.00000 -0.00562
V24 0.00000 0.00000 -0.00076
V25 0.00000 0.00000 -0.00014
V26 0.00008 0.00000 0.00088
V27 0.00001 0.00000 0.00265
Sn1 -0.00005 0.00000 -0.00099
Sn2 -0.00162 0.00000 -0.01460
Sn3 0.00000 0.00000 -0.00003
Sn4 0.00000 0.00000 -0.00082
Sn5 0.00000 0.00000 -0.00013
Sn6 0.00000 0.00000 0.00020
Ac1 -0.00042 0.00000 -0.00819
Ac2 0.00000 0.00000 0.00172
Ac3 0.00000 0.00000 -0.00271

V10 moved by 0.00166 0.00000 0.01491; energy -163084.853626
V1 0.00000 0.00000 0.00126
V2 0.00001 0.00000 0.00051
V3 0.00001 0.00000 -0.00025
V4 0.00000 0.00000 0.00008
V5 0.00000 0.00000 -0.00002
V6 0.00000 0.00000 -0.00206
V7 0.00000 0.00000 0.00023
V8 0.00001 0.00000 0.00101
V9 -0.00001 0.00000 0.00045
V10 -0.01290 0.00001 -0.10370
V11 0.00000 0.00000 0.00200
V12 0.00033 0.00000 0.00650
V13 -0.00002 0.00000 0.00057
V14 -0.00005 0.00000 0.00282
V15 0.00351 0.00000 0.02572
V16 0.00001 0.00000 0.00004
V17 0.00557 -0.00001 0.01586
V18 0.00004 0.00000 -0.00477
V19 -0.00011 0.00000 0.01036
V20 0.00000 0.00000 0.00020
V21 0.00000 0.00000 -0.00049
V22 0.00033 0.00000 0.00503
V23 0.00000 0.00000 -0.00064
V24 -0.00007 0.00000 -0.00499
V25 0.00145 0.00000 0.02547
V26 -0.00001 0.00000 -0.00051
V27 -0.00010 0.00000 -0.00583
Sn1 0.00000 0.00000 0.00038
Sn2 0.00000 0.00000 -0.00014
Sn3 0.00151 0.00000 0.01615
Sn4 -0.00003 0.00000 -0.00093
Sn5 0.00000 0.00000 -0.00026
Sn6 0.00001 0.00000 -0.00047
Ac1 0.00000 0.00000 -0.00100
Ac2 0.00052 0.00000 0.00857
Ac3 0.00000 0.00000 0.00284

V10 moved by -0.00166 0.00000 -0.01491; energy -163084.853535
V1 0.00000 0.00000 0.00019
V2 -0.00001 0.00000 -0.00005
V3 -0.00001 0.00000 0.00030
V4 0.00000 0.00000 -0.00109
V5 0.00000 0.00000 0.00038
V6 0.00000 0.00000 -0.00039
V7 0.00000 0.00000 -0.00034
V8 -0.00001 0.00000 -0.00127
V9 0.00001 0.00000 0.00013
V10 0.01281 0.00001 0.10695
V11 0.00000 0.00000 0.00135
V12 -0.00034 0.00000 -0.00962
V13 0.00003 0.00000 -0.00046
V14 0.00005 0.00000 -0.00111
V15 -0.00358 0.00000 -0.02871
V16 -0.00001 0.00000 -0.00266
V17 -0.00551 -0.00001 -0.01615
V18 -0.00005 0.00000 0.00460
V19 0.00013 0.00000 -0.00808
V20 -0.00001 0.00000 -0.00055
V21 -0.00001 0.00000 0.00132
V22 -0.00034 0.00000 -0.00507
V23 0.00000 0.00000 0.00015
V24 0.00007 0.00000 0.00387
V25 -0.00151 0.00000 -0.02494
V26 0.00001 0.00000 0.00020
V27 0.00008 0.00000 0.00540
Sn1 0.00000 0.00000 0.00013
Sn2 0.00000 0.00000 -0.00038
Sn3 -0.00135 0.00000 -0.01512
Sn4 0.00004 0.00000 0.00000
Sn5 0.00000 0.00000 0.00079
Sn6 0.00000 0.00000 -0.00006
Ac1 0.00000 0.00000 0.00064
Ac2 -0.00050 0.00000 -0.00788
Ac3 0.00000 0.00000 -0.00247

V11 moved by 0.00166 0.00000 0.01491; energy -163084.853719
V1 -0.00009 0.00000 0.00726
V2 0.00001 0.00000 0.00057
V3 0.00099 0.00001 -0.00777
V4 -0.00001 0.00000 0.00011
V5 0.00000 0.00000 0.00052
V6 0.00053 0.00000 0.04486
V7 -0.00001 0.00000 0.00004
V8 0.00031 0.00000 0.00498
V9 0.00001 0.00000 -0.00036
V10 0.00000 0.00000 0.00073
V11 -0.01576 0.00000 -0.15300
V12 0.00000 0.00000 -0.00137
V13 0.00137 0.00000 0.04898
V14 0.00622 0.00000 0.01847
V15 0.00002 0.00000 -0.00141
V16 0.00603 0.00000 0.02699
V17 -0.00001 0.00000 -0.00035
V18 0.00032 0.00000 0.00783
V19 -0.00001 0.00000 0.00097
V20 0.00000 0.00000 -0.00047
V21 0.00000 0.00000 0.00039
V22 -0.00001 0.00000 0.00046
V23 -0.00001 0.00000 -0.00014
V24 0.00000 0.00000 -0.00064
V25 0.00000 0.00000 0.00135
V26 0.00001 0.00000 -0.00020
V27 0.00001 0.00000 -0.00011
Sn1 0.00004 0.00000 -0.00124
Sn2 0.00000 0.00000 -0.00047
Sn3 0.00002 0.00000 -0.00113
Sn4 0.00010 0.00000 -0.00054
Sn5 0.00000 0.00000 0.00015
Sn6 0.00000 0.00000 -0.00039
Ac1 -0.00003 0.00000 -0.00053
Ac2 -0.00006 0.00000 0.00503
Ac3 0.00000 0.00000 0.00046

V11 moved by -0.00166 0.00000 -0.01491; energy -163084.852711
V1 0.00007 0.00000 -0.00470
V2 -0.00001 0.00000 -0.00011
V3 -0.00085 0.00000 0.00877
V4 0.00001 0.00000 -0.00096
V5 0.00000 0.00000 -0.00028
V6 -0.00051 0.00000 -0.04429
V7 0.00000 0.00000 -0.00007
V8 -0.00026 0.00000 -0.00524
V9 -0.00001 0.00000 0.00096
V10 0.00000 0.00000 0.00008
V11 0.01553 0.00000 0.15329
V12 0.00000 0.00000 -0.00211
V13 -0.00130 0.00000 -0.05085
V14 -0.00626 0.00000 -0.01835
V15 -0.00002 0.00000 -0.00040
V16 -0.00600 0.00000 -0.02766
V17 0.00001 0.00000 -0.00012
V18 -0.00035 0.00000 -0.00827
V19 0.00001 0.00000 0.00169
V20 0.00000 0.00000 0.00021
V21 0.00000 0.00000 0.00052
V22 0.00001 0.00000 -0.00063
V23 0.00001 0.00000 -0.00029
V24 0.00000 0.00000 -0.00093
V25 0.00000 0.00000 0.00095
V26 -0.00001 0.00000 -0.00041
V27 -0.00001 0.00000 0.00046
Sn1 -0.00003 0.00000 0.00172
Sn2 0.00000 0.00000 -0.00006
Sn3 -0.00002 0.00000 0.00192
Sn4 -0.00010 0.00000 -0.00002
Sn5 0.00000 0.00000 0.00038
Sn6 0.00000 0.00000 -0.00006
Ac1 0.00003 0.00000 0.00000
Ac2 0.00006 0.00000 -0.00514
Ac3 0.00000 0.00000 0.00000

V13 moved by 0.00166 0.00000 0.01491; energy -163084.853768
V1 0.00006 0.00000 0.00002
V2 -0.00001 0.00000 0.00044
V3 -0.00014 0.00000 0.00617
V4 0.00000 0.00000 -0.00044
V5 -0.00001 0.00000 -0.00001
V6 -0.00018 0.00000 -0.01363
V7 0.00001 0.00000 -0.00048
V8 -0.00001 0.00000 -0.00390
V9 0.00001 0.00000 0.00071
V10 -0.00002 0.00000 0.00081
V11 0.00133 0.00000 0.05264
V12 -0.00001 0.00000 -0.00190
V13 -0.01492 -0.00001 -0.10282
V14 0.00156 0.00000 0.00372
V15 0.00000 0.00000 -0.00078
V16 -0.00011 0.00000 0.01152
V17 0.00003 0.00000 -0.00026
V18 0.00564 -0.00001 0.01567
V19 0.00001 0.00000 0.00159
V20 0.00000 0.00000 -0.00027
V21 -0.00001 0.00000 0.00006
V22 0.00000 0.00000 -0.00036
V23 0.00000 0.00000 -0.00036
V24 0.00000 0.00000 -0.00063
V25 0.00000 0.00000 0.00158
V26 0.00000 0.00000 0.00016
V27 -0.00001 0.00000 -0.00118
Sn1 -0.00006 0.00000 0.00094
Sn2 0.00000 0.00000 -0.00002
Sn3 0.00004 0.00000 0.00424
Sn4 0.00681 0.00001 0.03079
Sn5 0.00000 0.00000 0.00025
Sn6 0.00000 0.00000 -0.00026
Ac1 0.00002 0.00000 -0.00143
Ac2 -0.00005 0.00000 -0.00303
Ac3 0.00000 0.00000 0.00047

V13 moved by -0.00166 0.00000 -0.01491; energy -163084.853411
V1 -0.00007 0.00000 0.00156
V2 0.00001 0.00000 0.00000
V3 0.00014 0.00000 -0.00592
V4 0.00000 0.00000 -0.00041
V5 0.00001 0.00000 0.00029
V6 0.00017 0.00000 0.01093
V7 -0.00001 0.00000 0.00052
V8 0.00002 0.00000 0.00344
V9 -0.00001 0.00000 -0.00020
V10 0.00003 0.00000 -0.00025
V11 -0.00135 0.00000 -0.04721
V12 0.00001 0.00000 -0.00167
V13 0.01504 -0.00001 0.10068
V14 -0.00145 0.00000 -0.00206
V15 0.00000 0.00000 -0.00100
V16 0.00011 0.00000 -0.01365
V17 -0.00003 0.00000 -0.00002
V18 -0.00544 -0.00001 -0.01632
V19 -0.00001 0.00000 0.00104
V20 0.00000 0.00000 -0.00002
V21 0.00001 0.00000 0.00088
V22 0.00000 0.00000 0.00022
V23 0.00000 0.00000 -0.00007
V24 0.00000 0.00000 -0.00086
V25 0.00000 0.00000 0.00088
V26 0.00000 0.00000 -0.00076
V27 0.00000 0.00000 0.00155
Sn1 0.00006 0.00000 -0.00044
Sn2 0.00000 0.00000 -0.00050
Sn3 -0.00004 0.00000 -0.00356
Sn4 -0.00718 0.00001 -0.03078
Sn5 0.00000 0.00000 0.00027
Sn6 0.00000 0.00000 -0.00019
Ac1 -0.00002 0.00000 0.00099
Ac2 0.00004 0.00000 0.00273
Ac3 0.00000 0.00000 -0.00008

V14 moved by 0.00166 0.00000 0.01491; energy -163084.853488
V1 -0.00015 0.00000 -0.00999
V2 -0.00001 0.00000 0.00041
V3 0.00055 0.00000 0.04654
V4 -0.00001 0.00000 0.00009
V5 0.00000 0.00000 0.00073
V6 -0.00068 0.00000 0.00011
V7 0.00000 0.00000 0.00085
V8 -0.00017 0.00000 0.00861
V9 0.00000 0.00000 -0.00107
V10 -0.00005 0.00000 0.00231
V11 0.00632 0.00000 0.01966
V12 0.00002 0.00000 -0.00223
V13 0.00146 0.00000 0.00295
V14 -0.01250 0.00000 -0.16896
V15 0.00002 0.00000 -0.00196
V16 0.00165 0.00000 0.00327
V17 0.00000 0.00000 -0.00014
V18 0.00350 0.00000 0.02659
V19 -0.00002 0.00000 0.00171
V20 0.00001 0.00000 0.00001
V21 0.00000 0.00000 0.00064
V22 0.00001 0.00000 0.00049
V23 0.00000 0.00000 -0.00052
V24 0.00001 0.00000 -0.00100
V25 0.00000 0.00000 0.00032
V26 0.00000 0.00000 -0.00082
V27 0.00000 0.00000 0.00038
Sn1 0.00008 0.00000 -0.00047
Sn2 0.00000 0.00000 -0.00030
Sn3 0.00004 0.00000 -0.00016
Sn4 -0.00015 0.00000 0.06930
Sn5 0.00000 0.00000 0.00009
Sn6 0.00000 0.00000 -0.00025
Ac1 0.00001 0.00000 -0.00053
Ac2 0.00005 0.00000 0.00300
Ac3 0.00000 0.00000 0.00035

V14 moved by -0.00166 0.00000 -0.01491; energy -163084.852660
V1 0.00011 0.00000 0.01189
V2 0.00000 0.00000 -0.00001
V3 -0.00048 0.00000 -0.04286
V4 0.00001 0.00000 -0.00106
V5 0.00000 0.00000 -0.00050
V6 0.00066 0.00000 -0.00097
V7 0.00000 0.00000 -0.00089
V8 0.00015 0.00000 -0.00956
V9 0.00000 0.00000 0.00172
V10 0.00005 0.00000 -0.00161
V11 -0.00616 0.00000 -0.01719
V12 -0.00002 0.00000 -0.00119
V13 -0.00154 0.00000 -0.00284
V14 0.01234 0.00000 0.17185
V15 -0.00002 0.00000 0.00021
V16 -0.00155 0.00000 -0.00620
V17 0.00000 0.00000 -0.00040
V18 -0.00359 0.00000 -0.02783
V19 0.00002 0.00000 0.00092
V20 -0.00001 0.00000 -0.00027
V21 0.00000 0.00000 0.00023
V22 -0.00001 0.00000 -0.00064
V23 0.00000 0.00000 0.00006
V24 -0.00001 0.00000 -0.00050
V25 0.00000 0.00000 0.00203
V26 0.00000 0.00000 0.00034
V27 0.00000 0.00000 -0.00007
Sn1 -0.00007 0.00000 0.00103
Sn2 0.00000 0.00000 -0.00020
Sn3 -0.00004 0.00000 0.00091
Sn4 0.00022 0.00000 -0.07392
Sn5 0.00000 0.00000 0.00045
Sn6 0.00000 0.00000 -0.00021
Ac1 -0.00001 0.00000 0.00025
Ac2 -0.00007 0.00000 -0.00301
Ac3 0.00000 0.00000 0.00006

V16 moved by 0.00166 0.00000 0.01491; energy -163084.853485
V1 -0.00011 0.00000 0.01339
V2 0.00001 0.00000 0.00012
V3 0.00603 0.00000 0.02761
V4 0.00001 0.00000 -0.00188
V5 -0.00002 0.00000 -0.00001
V6 0.00162 0.00001 0.00106
V7 0.00000 0.00000 -0.00208
V8 0.00161 0.00000 0.03041
V9 0.00000 0.00000 0.00300
V10 0.00001 0.00000 0.00163
V11 0.00598 0.00000 0.02877
V12 0.00000 0.00000 -0.00155
V13 -0.00012 0.00000 0.01278
V14 0.00157 -0.00001 0.00568
V15 0.00000 0.00000 -0.00178
V16 -0.01782 0.00000 -0.13827
V17 0.00000 0.00000 0.00020
V18 0.00147 0.00000 0.02392
V19 0.00000 0.00000 0.00159
V20 0.00000 0.00000 0.00033
V21 0.00000 0.00000 -0.00074
V22 0.00000 0.00000 0.00007
V23 0.00000 0.00000 -0.00050
V24 0.00000 0.00000 -0.00081
V25 0.00000 0.00000 0.00121
V26 0.00000 0.00000 0.00108
V27 0.00000 0.00000 -0.00126
Sn1 -0.00016 0.00000 0.00088
Sn2 0.00000 0.00000 -0.00063
Sn3 -0.00002 0.00000 0.00177
Sn4 -0.00014 0.00000 0.00040
Sn5 0.00000 0.00000 0.00037
Sn6 0.00000 0.00000 -0.00020
Ac1 0.00004 0.00000 -0.00232
Ac2 0.00004 0.00000 -0.00496
Ac3 0.00000 0.00000 0.00072

V16 moved by -0.00166 0.00000 -0.01491; energy -163084.853165
V1 0.00014 0.00000 -0.01237
V2 -0.00001 0.00000 0.00033
V3 -0.00598 0.00000 -0.02709
V4 -0.00001 0.00000 0.00096
V5 0.00002 0.00000 0.00038
V6 -0.00155 0.00001 -0.00378
V7 0.00000 0.00000 0.00210
V8 -0.00160 0.00000 -0.02824
V9 0.00000 0.00000 -0.00261
V10 -0.00001 0.00000 -0.00104
V11 -0.00605 0.00000 -0.02588
V12 0.00000 0.00000 -0.00193
V13 0.00009 0.00000 -0.01236
V14 -0.00163 -0.00001 -0.00376
V15 0.00000 0.00000 -0.00005
V16 0.01783 0.00000 0.13557
V17 0.00000 0.00000 -0.00052
V18 -0.00149 0.00000 -0.02649
V19 0.00000 0.00000 0.00099
V20 0.00000 0.00000 -0.00069
V21 0.00000 0.00000 0.00162
V22 0.00000 0.00000 -0.00015
V23 0.00000 0.00000 0.00003
V24 0.00000 0.00000 -0.00062
V25 0.00000 0.00000 0.00126
V26 0.00000 0.00000 -0.00146
V27 0.00000 0.00000 0.00147
Sn1 0.00016 0.00000 -0.00035
Sn2 0.00000 0.00000 0.00008
Sn3 0.00002 0.00000 -0.00095
Sn4 0.00013 0.00000 -0.00089
Sn5 0.00000 0.00000 0.00018
Sn6 0.00000 0.00000 -0.00025
Ac1 -0.00003 0.00000 0.00203
Ac2 -0.00004 0.00000 0.00483
Ac3 0.00000 0.00000 -0.00034

Sn1 moved by 0.00166 0.00000 0.01491; energy -163084.853180
V1 0.00729 0.00001 0.02700
V2 -0.00002 0.00000 0.00003
V3 0.00012 0.00000 0.00056
V4 -0.00001 0.00000 -0.00093
V5 -0.00003 0.00000 0.00031
V6 -0.00024 0.00000 0.07091
V7 0.00000 0.00000 -0.00032
V8 0.00150 0.00000 0.01349
V9 0.00006 0.00000 0.00158
V10 0.00000 0.00000 0.00053
V11 0.00003 0.00000 0.00029
V12 0.00000 0.00000 -0.00188
V13 -0.00006 0.00000 0.00092
V14 0.00008 0.00000 0.00016
V15 0.00000 0.00000 -0.00095
V16 -0.00016 0.00000 -0.00056
V17 0.00000 0.00000 -0.00028
V18 0.00000 0.00000 -0.00061
V19 0.00000 0.00000 0.00135
V20 0.00001 0.00000 -0.00016
V21 0.00000 0.00000 0.00053
V22 0.00000 0.00000 -0.00012
V23 0.00000 0.00000 -0.00034
V24 0.00000 0.00000 -0.00069
V25 0.00000 0.00000 0.00119
V26 0.00000 0.00000 -0.00073
V27 0.00000 0.00000 0.00014
Sn1 -0.01195 -0.00001 -0.15581
Sn2 -0.00011 0.00000 0.00837
Sn3 0.00000 0.00000 0.00038
Sn4 0.00003 0.00000 0.00004
Sn5 0.00000 0.00000 0.00055
Sn6 0.00000 0.00000 -0.00015
Ac1 0.00346 -0.00001 0.03511
Ac2 0.00000 0.00000 0.00003
Ac3 0.00000 0.00000 0.00005

Sn1 moved by -0.00166 0.00000 -0.01491; energy -163084.853181
V1 -0.00766 0.00001 -0.02477
V2 0.00002 0.00000 0.00038
V3 -0.00011 0.00000 -0.00037
V4 0.00001 0.00000 0.00013
V5 0.00003 0.00000 -0.00002
V6 0.00031 0.00000 -0.07748
V7 0.00000 0.00000 0.00037
V8 -0.00167 0.00000 -0.01424
V9 -0.00006 0.00000 -0.00104
V10 0.00000 0.00000 0.00027
V11 -0.00004 0.00000 0.00324
V12 0.00000 0.00000 -0.00156
V13 0.00006 0.00000 -0.00047
V14 -0.00008 0.00000 0.00166
V15 0.00000 0.00000 -0.00092
V16 0.00016 0.00000 -0.00182
V17 0.00000 0.00000 -0.00021
V18 0.00000 0.00000 -0.00019
V19 0.00000 0.00000 0.00128
V20 -0.00001 0.00000 -0.00011
V21 0.00000 0.00000 0.00039
V22 0.00000 0.00000 -0.00001
V23 -0.00001 0.00000 -0.00011
V24 0.00000 0.00000 -0.00081
V25 0.00000 0.00000 0.00113
V26 0.00000 0.00000 0.00013
V27 0.00000 0.00000 0.00018
Sn1 0.01219 -0.00001 0.15885
Sn2 0.00010 0.00000 -0.00893
Sn3 0.00000 0.00000 0.00038
Sn4 -0.00003 0.00000 -0.00082
Sn5 0.00000 0.00000 -0.00005
Sn6 0.00000 0.00000 -0.00031
Ac1 -0.00324 -0.00001 -0.03450
Ac2 0.00000 0.00000 -0.00003
Ac3 0.00000 0.00000 0.00039

Sn2 moved by 0.00166 0.00000 0.01491; energy -163084.853117
V1 -0.00001 0.00000 -0.00018
V2 0.00012 0.00000 0.00034
V3 -0.00002 0.00000 -0.00007
V4 0.00755 0.00001 0.02650
V5 -0.00028 0.00000 0.07605
V6 -0.00003 0.00000 -0.00110
V7 -0.00016 0.00000 0.00022
V8 0.00006 0.00000 0.00140
V9 0.00163 0.00000 0.01459
V10 0.00000 0.00000 0.00050
V11 0.00000 0.00000 0.00151
V12 0.00000 0.00000 -0.00183
V13 0.00000 0.00000 0.00048
V14 0.00000 0.00000 0.00085
V15 0.00000 0.00000 -0.00110
V16 0.00000 0.00000 -0.00152
V17 0.00000 0.00000 -0.00024
V18 0.00000 0.00000 -0.00091
V19 0.00000 0.00000 0.00147
V20 0.00009 0.00000 -0.00057
V21 -0.00006 0.00000 0.00026
V22 0.00000 0.00000 -0.00005
V23 0.00004 0.00000 -0.00164
V24 0.00000 0.00000 -0.00086
V25 0.00000 0.00000 0.00127
V26 -0.00001 0.00000 0.00010
V27 0.00000 0.00000 -0.00004
Sn1 -0.00010 0.00000 0.00888
Sn2 -0.01206 -0.00001 -0.15977
Sn3 0.00000 0.00000 0.00046
Sn4 0.00000 0.00000 -0.00015
Sn5 0.00004 0.00000 0.00102
Sn6 0.00000 0.00000 0.00009
Ac1 0.00322 -0.00001 0.03428
Ac2 0.00000 0.00000 -0.00011
Ac3 0.00000 0.00000 -0.00013

Sn2 moved by -0.00166 0.00000 -0.01491; energy -163084.853230
V1 0.00001 0.00000 0.00166
V2 -0.00012 0.00000 0.00008
V3 0.00002 0.00000 0.00023
V4 -0.00718 0.00001 -0.02815
V5 0.00021 0.00000 -0.07187
V6 0.00003 0.00000 -0.00151
V7 0.00015 0.00000 -0.00028
V8 -0.00007 0.00000 -0.00177
V9 -0.00146 0.00000 -0.01346
V10 0.00000 0.00000 0.00026
V11 0.00000 0.00000 0.00192
V12 0.00000 0.00000 -0.00161
V13 0.00000 0.00000 -0.00001
V14 0.00000 0.00000 0.00096
V15 0.00000 0.00000 -0.00074
V16 0.00000 0.00000 -0.00082
V17 0.00000 0.00000 -0.00022
V18 0.00000 0.00000 0.00016
V19 0.00000 0.00000 0.00115
V20 -0.00008 0.00000 0.00032
V21 0.00006 0.00000 0.00064
V22 0.00000 0.00000 -0.00009
V23 -0.00003 0.00000 0.00109
V24 0.00000 0.00000 -0.00067
V25 0.00000 0.00000 0.00108
V26 0.00001 0.00000 -0.00060
V27 0.00000 0.00000 0.00035
Sn1 0.00011 0.00000 -0.00840
Sn2 0.01182 -0.00001 0.15667
Sn3 0.00000 0.00000 0.00031
Sn4 0.00000 0.00000 -0.00059
Sn5 -0.00004 0.00000 -0.00048
Sn6 0.00000 0.00000 -0.00052
Ac1 -0.00343 -0.00001 -0.03575
Ac2 0.00000 0.00000 0.00009
Ac3 0.00000 0.00000 0.00057

Sn3 moved by 0.00166 0.00000 0.01491; energy -163084.853285
V1 0.00000 0.00000 0.00103
V2 -0.00001 0.00000 0.00009
V3 -0.00001 0.00000 0.00057
V4 0.00000 0.00000 -0.00067
V5 0.00000 0.00000 0.00003
V6 -0.00002 0.00000 -0.00112
V7 0.00000 0.00000 -0.00027
V8 0.00000 0.00000 -0.00099
V9 0.00000 0.00000 0.00068
V10 0.00135 0.00000 0.01575
V11 0.00002 0.00000 0.00022
V12 0.00010 0.00000 -0.00201
V13 0.00004 0.00000 0.00408
V14 0.00004 0.00000 0.00041
V15 -0.00015 0.00000 0.06882
V16 -0.00002 0.00000 0.00019
V17 0.00682 0.00001 0.03087
V18 -0.00004 0.00000 -0.00086
V19 0.00010 0.00000 0.00082
V20 0.00000 0.00000 -0.00010
V21 0.00000 0.00000 0.00014
V22 0.00003 0.00000 -0.00129
V23 0.00000 0.00000 -0.00028
V24 -0.00005 0.00000 -0.00093
V25 -0.00013 0.00000 0.00187
V26 0.00000 0.00000 0.00011
V27 0.00000 0.00000 -0.00047
Sn1 0.00000 0.00000 0.00023
Sn2 0.00000 0.00000 -0.00018
Sn3 -0.01145 -0.00001 -0.15831
Sn4 0.00011 0.00000 0.00419
Sn5 0.00000 0.00000 0.00047
Sn6 0.00003 0.00000 0.00020
Ac1 0.00000 0.00000 -0.00022
Ac2 0.00323 0.00000 0.03696
Ac3 0.00000 0.00000 -0.00005

Sn3 moved by -0.00166 0.00000 -0.01491; energy -163084.853032
V1 0.00000 0.00000 0.00048
V2 0.00001 0.00000 0.00035
V3 0.00001 0.00000 -0.00045
V4 0.00000 0.00000 -0.00025
V5 0.00000 0.00000 0.00025
V6 0.00002 0.00000 -0.00151
V7 0.00000 0.00000 0.00025
V8 0.00000 0.00000 0.00064
V9 0.00000 0.00000 -0.00009
V10 -0.00151 0.00000 -0.01551
V11 -0.00002 0.00000 0.00328
V12 -0.00010 0.00000 -0.00149
V13 -0.00004 0.00000 -0.00373
V14 -0.00004 0.00000 0.00149
V15 0.00022 0.00000 -0.07443
V16 0.00002 0.00000 -0.00254
V17 -0.00717 0.00001 -0.03071
V18 0.00004 0.00000 0.00008
V19 -0.00010 0.00000 0.00177
V20 0.00000 0.00000 -0.00019
V21 0.00000 0.00000 0.00075
V22 -0.00003 0.00000 0.00126
V23 0.00000 0.00000 -0.00018
V24 0.00005 0.00000 -0.00059
V25 0.00014 0.00000 0.00058
V26 0.00000 0.00000 -0.00066
V27 0.00000 0.00000 0.00078
Sn1 0.00000 0.00000 0.00023
Sn2 0.00000 0.00000 -0.00034
Sn3 0.01169 -0.00001 0.16154
Sn4 -0.00011 0.00000 -0.00482
Sn5 0.00000 0.00000 0.00004
Sn6 -0.00003 0.00000 -0.00067
Ac1 0.00000 0.00000 -0.00020
Ac2 -0.00302 0.00000 -0.03593
Ac3 0.00000 0.00000 0.00049

Ac1 moved by 0.00166 0.00000 0.01491; energy -163084.853642
V1 0.00002 0.00000 0.00162
V2 -0.00004 0.00000 0.00369
V3 -0.00003 0.00000 0.00362
V4 0.00004 0.00000 -0.00092
V5 0.00010 0.00000 0.00324
V6 0.00012 0.00000 0.00189
V7 0.00003 0.00000 -0.00320
V8 0.00039 0.00000 0.00534
V9 0.00042 0.00000 0.00776
V10 0.00000 0.00000 -0.00044
V11 -0.00003 0.00000 0.00148
V12 0.00000 0.00000 -0.00151
V13 0.00002 0.00000 -0.00097
V14 0.00001 0.00000 0.00054
V15 0.00000 0.00000 -0.00079
V16 0.00004 0.00000 -0.00329
V17 0.00000 0.00000 0.00004
V18 0.00000 0.00000 0.00226
V19 0.00000 0.00000 0.00122
V20 0.00001 0.00000 -0.00033
V21 0.00001 0.00000 -0.00069
V22 0.00000 0.00000 0.00014
V23 -0.00002 0.00000 -0.00048
V24 0.00000 0.00000 -0.00013
V25 0.00000 0.00000 0.00169
V26 0.00000 0.00000 0.00258
V27 0.00000 0.00000 -0.00054
Sn1 0.00324 0.00000 0.03449
Sn2 0.00343 0.00000 0.03530
Sn3 0.00000 0.00000 0.00037
Sn4 0.00000 0.00000 -0.00065
Sn5 0.00000 0.00000 -0.00010
Sn6 0.00000 0.00000 -0.00041
Ac1 -0.00777 -0.00001 -0.09315
Ac2 0.00001 0.00000 -0.00005
Ac3 0.00000 0.00000 0.00036

Ac1 moved by -0.00166 0.00000 -0.01491; energy -163084.853693
V1 -0.00003 0.00000 -0.00013
V2 0.00004 0.00000 -0.00316
V3 0.00003 0.00000 -0.00358
V4 -0.00002 0.00000 0.00012
V5 -0.00010 0.00000 -0.00280
V6 -0.00013 0.00000 -0.00463
V7 -0.00003 0.00000 0.00314
V8 -0.00041 0.00000 -0.00597
V9 -0.00040 0.00000 -0.00704
V10 0.00000 0.00000 0.00119
V11 0.00003 0.00000 0.00202
V12 0.00000 0.00000 -0.00196
V13 -0.00002 0.00000 0.00142
V14 -0.00001 0.00000 0.00131
V15 0.00000 0.00000 -0.00108
V16 -0.00004 0.00000 0.00108
V17 0.00000 0.00000 -0.00047
V18 0.00000 0.00000 -0.00305
V19 0.00000 0.00000 0.00142
V20 -0.00001 0.00000 0.00004
V21 -0.00001 0.00000 0.00161
V22 0.00000 0.00000 -0.00025
V23 0.00002 0.00000 -0.00002
V24 0.00000 0.00000 -0.00140
V25 0.00000 0.00000 0.00065
V26 0.00000 0.00000 -0.00311
V27 0.00000 0.00000 0.00085
Sn1 -0.00346 0.00000 -0.03514
Sn2 -0.00322 0.00000 -0.03475
Sn3 0.00000 0.00000 0.00040
Sn4 0.00000 0.00000 -0.00012
Sn5 0.00000 0.00000 0.00062
Sn6 0.00000 0.00000 -0.00006
Ac1 0.00777 -0.00001 0.09274
Ac2 -0.00001 0.00000 0.00004
Ac3 0.00000 0.00000 0.00006

Ac2 moved by 0.00166 0.00000 0.01491; energy -163084.853680
V1 0.00000 0.00000 -0.00071
V2 0.00000 0.00000 0.00051
V3 0.00000 0.00000 -0.00051
V4 0.00000 0.00000 0.00053
V5 0.00000 0.00000 0.00021
V6 0.00001 0.00000 -0.00188
V7 0.00000 0.00000 0.00124
V8 0.00000 0.00000 0.00316
V9 0.00000 0.00000 -0.00134
V10 0.00050 0.00000 0.00862
V11 -0.00006 0.00000 0.00682
V12 -0.00006 0.00000 0.00335
V13 -0.00004 0.00000 -0.00262
V14 0.00006 0.00000 0.00404
V15 0.00006 0.00000 0.00195
V16 0.00004 0.00000 -0.00607
V17 -0.00005 0.00000 -0.00315
V18 0.00052 0.00000 0.00788
V19 0.00002 0.00000 0.00073
V20 0.00000 0.00000 -0.00009
V21 0.00000 0.00000 0.00142
V22 0.00000 0.00000 -0.00060
V23 0.00000 0.00000 0.00004
V24 0.00000 0.00000 -0.00224
V25 0.00004 0.00000 -0.00374
V26 0.00000 0.00000 -0.00188
V27 0.00000 0.00000 0.00338
Sn1 0.00000 0.00000 0.00026
Sn2 0.00000 0.00000 -0.00037
Sn3 0.00302 0.00000 0.03630
Sn4 0.00323 0.00000 0.03659
Sn5 0.00000 0.00000 0.00017
Sn6 0.00000 0.00000 -0.00019
Ac1 0.00001 0.00000 -0.00028
Ac2 -0.00730 0.00000 -0.09174
Ac3 0.00001 0.00000 0.00018
```

The force constants are Φ(iα, jβ) = −ΔF(jβ)/Δu(iα), with the forces at rest taken off. In the first cell the force on V1 changes by -0.09374 eV/Å along its shift, so its spring that way is 0.09374/0.015 = 6.250 eV/Å² from this one sense. The two senses are averaged, and symmetry supplies the other atoms.

An exact Φ is symmetric, and each row sums to zero over the atoms, since moving the whole crystal costs nothing. The raw one is asymmetric by 0.00036 eV/Å² in root mean square and 0.0043 at most, and its sums miss zero by up to 0.00047. Both faults were taken out. That repair, weighted by the masses and applied to a mode's eigenvector, measures the mode's noise, which is taken as no less than the root-mean-square asymmetry divided by the mode's mean mass, weighted by the squared displacements. For the lowest mode its size is 2.48e-05 eV/Å²/amu, which is worth 521.47 × √2.48e-05 = 2.6 cm⁻¹. A mode whose frequency is under its own noise can't be told from zero.

Each site's own block of Φ gives the springs that hold it when all other atoms stand still, and the frequencies at which it would rattle alone:

| Site | Atoms | Principal springs (eV/Å²) | Lone frequencies (cm⁻¹) |
| --- | --- | --- | --- |
| V1 | 2 | 6.28 9.17 9.17 | 183 221 221 |
| V2 | 2 | 9.62 9.62 10.35 | 227 227 235 |
| V3 | 2 | 9.48 9.48 10.20 | 225 225 233 |
| V4 | 2 | 6.36 9.10 9.10 | 184 220 220 |
| V5 | 2 | 7.39 7.39 11.82 | 199 199 251 |
| V6 | 2 | 7.37 7.37 11.64 | 198 198 249 |
| V7 | 1 | 9.09 10.93 10.93 | 220 242 242 |
| V8 | 2 | 7.11 7.56 7.56 | 195 201 201 |
| V9 | 2 | 7.04 7.61 7.61 | 194 202 202 |
| V10 | 2 | 7.07 7.73 7.73 | 194 203 203 |
| V11 | 2 | 9.40 9.40 10.27 | 224 224 234 |
| V13 | 2 | 6.83 9.00 9.00 | 191 219 219 |
| V14 | 2 | 7.47 7.47 11.43 | 200 200 247 |
| V16 | 2 | 9.18 10.72 10.72 | 221 239 239 |
| Sn1 | 2 | 7.26 7.26 10.55 | 129 129 155 |
| Sn2 | 2 | 7.18 7.18 10.61 | 128 128 156 |
| Sn3 | 2 | 6.96 6.96 10.73 | 126 126 157 |
| Ac1 | 2 | 4.67 4.67 6.24 | 75 75 86 |
| Ac2 | 1 | 4.39 4.39 6.15 | 72 72 86 |

#### The modes

Where an element has no stable isotope, one isotope's mass is used: Ac-227. Dividing Φ by the square roots of the two masses gives the dynamical matrix, whose eigenvalues are the squared frequencies. Three are the crystal's rigid translations, which leaves 105 optical modes. The matrix was first split by the point group's representations, so that each mode has a label however close two frequencies lie. By symmetry the optical modes are 17A1g + 17Eg, allowed in Raman spectra alone; 18A2u + 18Eu, allowed in infrared spectra alone.

For the highest mode the eigenvalue is 0.3402 eV/Å²/amu, and 521.47 × √0.3402 = 304.2 cm⁻¹. The number of atoms that take part is the inverse of the sum of the squares of their shares of the kinetic energy.

| Mode | cm⁻¹ | THz | Symmetry | Allowed in | Atoms taking part | Kinetic energy and motion |
| --- | --- | --- | --- | --- | --- | --- |
| 1 | 25.2 | 0.76 | Eu | infrared | 15.9 | V 48%, Sn 26%, Ac 25% |
| 2 | 25.4 | 0.76 | Eg | Raman | 15.7 | V 48%, Sn 26%, Ac 26% |
| 3 | 38.7 | 1.16 | A2u | infrared | 17.0 | V 51%, Sn 25%, Ac 24% |
| 4 | 39.0 | 1.17 | A1g | Raman | 17.0 | V 51%, Sn 25%, Ac 24% |
| 5 | 49.5 | 1.48 | Eu | infrared | 16.3 | V 49%, Sn 27%, Ac 24% |
| 6 | 49.9 | 1.50 | Eg | Raman | 17.2 | V 51%, Sn 26%, Ac 23% |
| 7 | 71.6 | 2.15 | Eg | Raman | 16.8 | Sn 53%, V 47% |
| 8 | 72.0 | 2.16 | Eu | infrared | 8.6 | Ac 57%, V 42% |
| 9 | 72.1 | 2.16 | A2u | infrared | 8.1 | Ac 45%, V 37%, Sn 18% |
| 10 | 74.1 | 2.22 | A1g | Raman | 8.4 | Ac 45%, V 35%, Sn 19% |
| 11 | 89.0 | 2.67 | Eu | infrared | 10.6 | Ac 40%, V 37%, Sn 23% |
| 12 | 90.2 | 2.70 | Eg | Raman | 10.1 | Ac 39%, V 38%, Sn 23% |
| 13 | 92.1 | 2.76 | A2u | infrared | 6.1 | Ac 70%, V 30% |
| 14 | 109.1 | 3.27 | Eu | infrared | 13.9 | Sn 54%, V 38% |
| 15 | 109.8 | 3.29 | Eg | Raman | 11.7 | Sn 53%, V 37% |
| 16 | 111.0 | 3.33 | A1g | Raman | 15.3 | Sn 54%, V 45% |
| 17 | 114.6 | 3.43 | Eu | infrared | 15.9 | Sn 51%, V 30%, Ac 19% |
| 18 | 116.4 | 3.49 | A2u | infrared | 12.5 | V 37%, Sn 35%, Ac 28% |
| 19 | 117.9 | 3.53 | A1g | Raman | 9.6 | Sn 37%, V 36%, Ac 27% |
| 20 | 140.4 | 4.21 | Eg | Raman | 16.2 | V 67%, Sn 32% |
| 21 | 141.3 | 4.24 | Eu | infrared | 13.0 | V 64%, Sn 34% |
| 22 | 141.4 | 4.24 | Eg | Raman | 8.4 | V 65%, Sn 33% |
| 23 | 156.7 | 4.70 | A2u | infrared | 7.1 | Sn 59%, V 36% |
| 24 | 157.6 | 4.73 | A1g | Raman | 8.6 | Sn 59%, V 39% |
| 25 | 160.0 | 4.80 | A2u | infrared | 11.4 | Sn 59%, V 39% |
| 26 | 164.6 | 4.94 | A1g | Raman | 14.9 | V 72%, Sn 28% |
| 27 | 166.9 | 5.00 | A1g | Raman | 9.7 | V 78%, Sn 22% |
| 28 | 167.3 | 5.02 | A2u | infrared | 11.7 | V 72%, Sn 27% |
| 29 | 177.7 | 5.33 | A2u | infrared | 8.6 | V 95% |
| 30 | 187.9 | 5.63 | A1g | Raman | 9.4 | V 97% |
| 31 | 189.9 | 5.69 | A2u | infrared | 14.8 | V 99% |
| 32 | 191.1 | 5.73 | Eu | infrared | 14.2 | V 84%, Sn 16% |
| 33 | 191.1 | 5.73 | A1g | Raman | 6.1 | V 94% |
| 34 | 191.4 | 5.74 | Eg | Raman | 12.6 | V 83%, Sn 17% |
| 35 | 193.2 | 5.79 | Eu | infrared | 7.1 | V 83%, Sn 16% |
| 36 | 198.6 | 5.95 | A2u | infrared | 7.3 | V 93% |
| 37 | 199.7 | 5.99 | A1g | Raman | 5.8 | V 92% |
| 38 | 200.3 | 6.00 | Eu | infrared | 13.9 | V 90% |
| 39 | 200.3 | 6.01 | Eg | Raman | 20.5 | V 91% |
| 40 | 201.8 | 6.05 | Eg | Raman | 16.7 | V 90% |
| 41 | 230.2 | 6.90 | A2u | infrared | 22.3 | V 97% |
| 42 | 230.7 | 6.92 | A1g | Raman | 13.6 | V 96% |
| 43 | 232.1 | 6.96 | A2u | infrared | 18.9 | V 96% |
| 44 | 235.2 | 7.05 | Eu | infrared | 7.1 | V 100% |
| 45 | 235.2 | 7.05 | Eg | Raman | 7.2 | V 100% |
| 46 | 236.3 | 7.08 | Eu | infrared | 3.5 | V 100% |
| 47 | 237.5 | 7.12 | A1g | Raman | 15.8 | V 92% |
| 48 | 238.0 | 7.14 | A2u | infrared | 4.8 | V 95% |
| 49 | 239.8 | 7.19 | A1g | Raman | 9.3 | V 92% |
| 50 | 239.9 | 7.19 | A2u | infrared | 16.1 | V 92% |
| 51 | 243.6 | 7.30 | A1g | Raman | 5.9 | V 97% |
| 52 | 245.7 | 7.36 | A2u | infrared | 7.8 | V 97% |
| 53 | 247.9 | 7.43 | Eu | infrared | 13.2 | V 95% |
| 54 | 248.0 | 7.43 | Eg | Raman | 15.3 | V 95% |
| 55 | 248.5 | 7.45 | Eg | Raman | 7.5 | V 95% |
| 56 | 250.9 | 7.52 | Eu | infrared | 6.1 | V 95% |
| 57 | 251.7 | 7.54 | Eu | infrared | 11.5 | V 95% |
| 58 | 251.8 | 7.55 | Eg | Raman | 8.6 | V 95% |
| 59 | 264.3 | 7.92 | Eu | infrared | 14.7 | V 99% |
| 60 | 264.4 | 7.93 | Eg | Raman | 21.5 | V 99% |
| 61 | 264.7 | 7.94 | Eg | Raman | 15.3 | V 99% |
| 62 | 272.8 | 8.18 | A1g | Raman | 9.0 | V 94% |
| 63 | 274.2 | 8.22 | A2u | infrared | 8.4 | V 95% |
| 64 | 279.2 | 8.37 | A1g | Raman | 4.3 | V 94% |
| 65 | 289.6 | 8.68 | Eu | infrared | 7.1 | V 100% |
| 66 | 289.6 | 8.68 | Eg | Raman | 7.1 | V 100% |
| 67 | 291.9 | 8.75 | Eu | infrared | 3.4 | V 100% |
| 68 | 303.1 | 9.09 | A2u | infrared | 5.8 | V 96% |
| 69 | 304.0 | 9.11 | A2u | infrared | 12.1 | V 96% |
| 70 | 304.2 | 9.12 | A1g | Raman | 11.0 | V 97% |

The eigenvectors of the lowest and highest modes follow, weighted by mass and of unit length, with one partner of any degenerate set:

| Atom | 25 cm⁻¹ (Eu) | 25 cm⁻¹ (Eg) | 39 cm⁻¹ (A2u) | 304 cm⁻¹ (A2u) | 304 cm⁻¹ (A1g) |
| --- | --- | --- | --- | --- | --- |
| V1 | 0.006 0.001 0.000 | 0.183 0.060 0.000 | 0.000 0.000 -0.051 | 0.000 0.000 0.119 | 0.000 0.000 0.118 |
| V2 | -0.184 -0.024 0.000 | 0.024 0.008 0.000 | 0.000 0.000 0.193 | 0.000 0.000 -0.070 | 0.000 0.000 0.011 |
| V3 | 0.071 0.009 0.000 | 0.164 0.054 0.000 | 0.000 0.000 -0.085 | 0.000 0.000 -0.303 | 0.000 0.000 -0.300 |
| V4 | -0.168 -0.022 0.000 | 0.087 0.028 0.000 | 0.000 0.000 0.195 | 0.000 0.000 0.032 | 0.000 0.000 -0.004 |
| V5 | -0.182 -0.024 0.000 | 0.044 0.015 0.000 | 0.000 0.000 0.182 | 0.000 0.000 0.077 | 0.000 0.000 0.020 |
| V6 | 0.052 0.007 0.000 | 0.173 0.056 0.000 | 0.000 0.000 -0.046 | 0.000 0.000 0.334 | 0.000 0.000 0.358 |
| V7 | -0.184 -0.024 0.000 | 0.000 0.000 0.000 | 0.000 0.000 0.202 | 0.000 0.000 0.044 | 0.000 0.000 0.000 |
| V8 | 0.023 0.003 0.000 | 0.178 0.058 0.000 | 0.000 0.000 -0.055 | 0.000 0.000 -0.090 | 0.000 0.000 -0.094 |
| V9 | -0.173 -0.023 0.000 | 0.070 0.023 0.000 | 0.000 0.000 0.188 | 0.000 0.000 -0.034 | 0.000 0.000 -0.010 |
| V10 | 0.149 0.020 0.000 | -0.107 -0.035 0.000 | 0.000 0.000 -0.133 | 0.000 0.000 -0.087 | 0.000 0.000 0.073 |
| V11 | 0.113 0.015 0.000 | 0.139 0.046 0.000 | 0.000 0.000 -0.108 | 0.000 0.000 -0.316 | 0.000 0.000 -0.333 |
| V12 | 0.113 0.015 0.000 | -0.139 -0.046 0.000 | 0.000 0.000 -0.108 | 0.000 0.000 -0.316 | 0.000 0.000 0.333 |
| V13 | 0.160 0.021 0.000 | 0.094 0.031 0.000 | 0.000 0.000 -0.143 | 0.000 0.000 0.141 | 0.000 0.000 0.148 |
| V14 | 0.131 0.017 0.000 | 0.127 0.041 0.000 | 0.000 0.000 -0.134 | 0.000 0.000 0.310 | 0.000 0.000 0.293 |
| V15 | 0.131 0.017 0.000 | -0.127 -0.041 0.000 | 0.000 0.000 -0.134 | 0.000 0.000 0.310 | 0.000 0.000 -0.293 |
| V16 | 0.092 0.012 0.000 | 0.152 0.050 0.000 | 0.000 0.000 -0.100 | 0.000 0.000 0.139 | 0.000 0.000 0.133 |
| V17 | 0.160 0.021 0.000 | -0.094 -0.031 0.000 | 0.000 0.000 -0.143 | 0.000 0.000 0.141 | 0.000 0.000 -0.148 |
| V18 | 0.149 0.020 0.000 | 0.107 0.035 0.000 | 0.000 0.000 -0.133 | 0.000 0.000 -0.087 | 0.000 0.000 -0.073 |
| V19 | 0.052 0.007 0.000 | -0.173 -0.056 0.000 | 0.000 0.000 -0.046 | 0.000 0.000 0.334 | 0.000 0.000 -0.358 |
| V20 | -0.182 -0.024 0.000 | -0.044 -0.015 0.000 | 0.000 0.000 0.182 | 0.000 0.000 0.077 | 0.000 0.000 -0.020 |
| V21 | -0.168 -0.022 0.000 | -0.087 -0.028 0.000 | 0.000 0.000 0.195 | 0.000 0.000 0.032 | 0.000 0.000 0.004 |
| V22 | 0.071 0.009 0.000 | -0.164 -0.054 0.000 | 0.000 0.000 -0.085 | 0.000 0.000 -0.303 | 0.000 0.000 0.300 |
| V23 | -0.184 -0.024 0.000 | -0.024 -0.008 0.000 | 0.000 0.000 0.193 | 0.000 0.000 -0.070 | 0.000 0.000 -0.011 |
| V24 | 0.006 0.001 0.000 | -0.183 -0.060 0.000 | 0.000 0.000 -0.051 | 0.000 0.000 0.119 | 0.000 0.000 -0.118 |
| V25 | 0.092 0.012 0.000 | -0.152 -0.050 0.000 | 0.000 0.000 -0.100 | 0.000 0.000 0.139 | 0.000 0.000 -0.133 |
| V26 | -0.173 -0.023 0.000 | -0.070 -0.023 0.000 | 0.000 0.000 0.188 | 0.000 0.000 -0.034 | 0.000 0.000 0.010 |
| V27 | 0.023 0.003 0.000 | -0.178 -0.058 0.000 | 0.000 0.000 -0.055 | 0.000 0.000 -0.090 | 0.000 0.000 0.094 |
| Sn1 | -0.030 -0.004 0.000 | 0.281 0.092 0.000 | 0.000 0.000 -0.008 | 0.000 0.000 -0.092 | 0.000 0.000 -0.098 |
| Sn2 | -0.238 -0.031 0.000 | 0.168 0.055 0.000 | 0.000 0.000 0.252 | 0.000 0.000 -0.020 | 0.000 0.000 -0.003 |
| Sn3 | 0.268 0.035 0.000 | -0.109 -0.036 0.000 | 0.000 0.000 -0.244 | 0.000 0.000 -0.092 | 0.000 0.000 0.083 |
| Sn4 | 0.268 0.035 0.000 | 0.109 0.036 0.000 | 0.000 0.000 -0.244 | 0.000 0.000 -0.092 | 0.000 0.000 -0.083 |
| Sn5 | -0.238 -0.031 0.000 | -0.168 -0.055 0.000 | 0.000 0.000 0.252 | 0.000 0.000 -0.020 | 0.000 0.000 0.003 |
| Sn6 | -0.030 -0.004 0.000 | -0.281 -0.092 0.000 | 0.000 0.000 -0.008 | 0.000 0.000 -0.092 | 0.000 0.000 0.098 |
| Ac1 | -0.203 -0.027 0.000 | 0.342 0.112 0.000 | 0.000 0.000 0.198 | 0.000 0.000 0.008 | 0.000 0.000 0.007 |
| Ac2 | 0.410 0.054 0.000 | 0.000 0.000 0.000 | 0.000 0.000 -0.401 | 0.000 0.000 0.020 | 0.000 0.000 0.000 |
| Ac3 | -0.203 -0.027 0.000 | -0.342 -0.112 0.000 | 0.000 0.000 0.198 | 0.000 0.000 0.008 | 0.000 0.000 -0.007 |

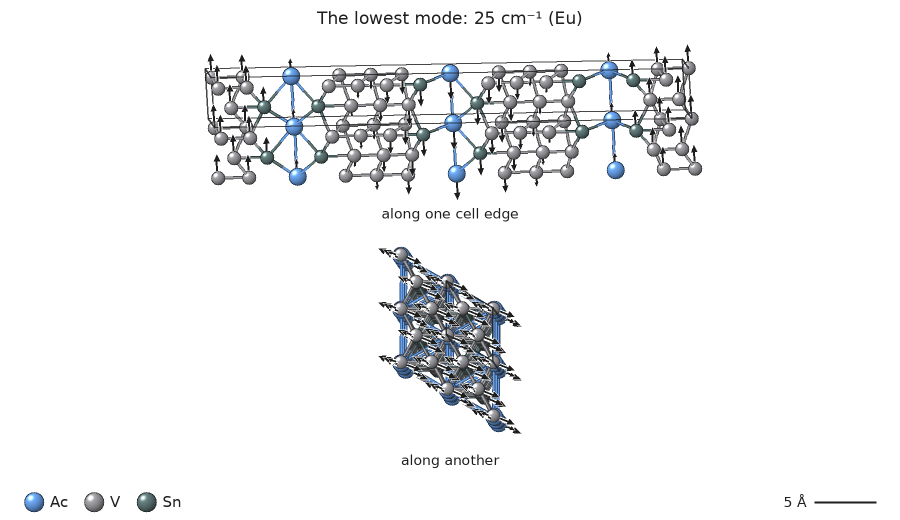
The lowest mode of ordering F1-2 (P-3m1), at 25 cm⁻¹ (Eu). Its kinetic energy and motion: V 48%, Sn 26%, Ac 25%. One of its partners is drawn. The arrows give the atoms' displacements, much enlarged and seen along two edges of the cell. Those under 15% of the largest are left out.

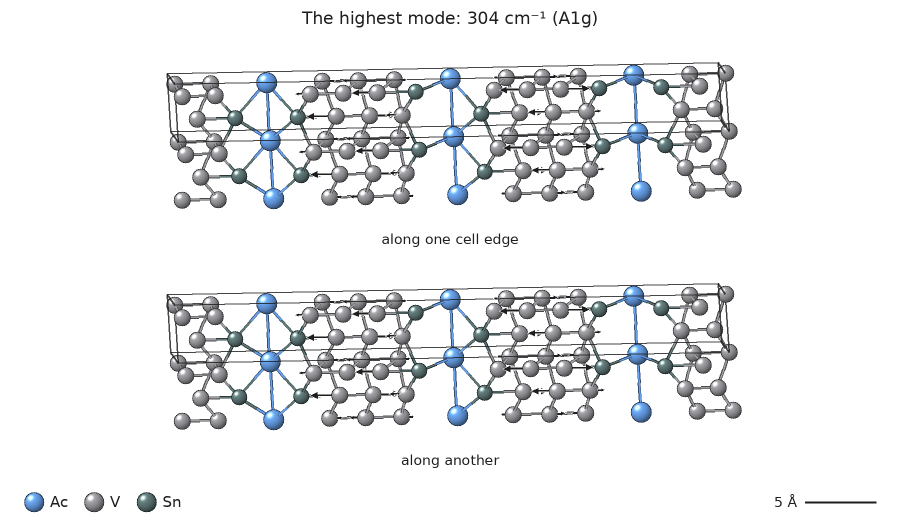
The highest mode of ordering F1-2 (P-3m1), at 304 cm⁻¹ (A1g). Its kinetic energy and motion: V 97%. The arrows give the atoms' displacements, much enlarged and seen along two edges of the cell. Those under 15% of the largest are left out.

#### Convergence and error bars

To test the settings, a mode was frozen in, by 0.03 Å for the atom that moves most, in both senses. The table has its normal coordinate Q in Å √amu, and the returned forces projected on it, in eV/(Å √amu). The frequency is 521.47 times the root of (F₋ − F₊)/2Q.

| Mode | k-mesh | Cutoff (eV) | Q | F₊ | F₋ | cm⁻¹ |
| --- | --- | --- | --- | --- | --- | --- |
| 25 cm⁻¹ (Eu) | 9×9×1 | 500 | 1.09367 | -0.002562 | 0.002562 | 25.24 |
| 25 cm⁻¹ (Eu) | 14×14×2 | 500 | 1.09367 | -0.002528 | 0.002528 | 25.07 |
| 25 cm⁻¹ (Eu) | 9×9×1 | 650 | 1.09367 | -0.002561 | 0.002561 | 25.23 |
| 304 cm⁻¹ (A1g) | 9×9×1 | 500 | 0.59868 | -0.202526 | 0.204950 | 304.21 |
| 304 cm⁻¹ (A1g) | 14×14×2 | 500 | 0.59868 | -0.201719 | 0.205613 | 304.15 |
| 304 cm⁻¹ (A1g) | 9×9×1 | 650 | 0.59868 | -0.202566 | 0.204904 | 304.20 |

So the mode at 25 cm⁻¹ (Eu) moves by 0.17 for the finer mesh, 0.00 for the higher cutoff, 0.00 for freezing the mode in place of single atoms and 0.13 for the noise in the force constants, which add in quadrature to ±0.3 cm⁻¹.

So the mode at 304 cm⁻¹ (A1g) moves by 0.05 for the finer mesh, 0.00 for the higher cutoff, 0.05 for freezing the mode in place of single atoms and 0.03 for the noise in the force constants, which add in quadrature to ±0.1 cm⁻¹.

The error bars are numerical, and rounded up. They leave out the functional's own error, which is usually the larger, and all effects of temperature.

#### Against the learned potential

The search for structures calculated the same modes in its learned interatomic potential, PET-OMat (pet-omat-s v1.0.0), an open potential that learned PBE, and returned the frequencies in the last column.

| Place | DFT (cm⁻¹) | Potential (cm⁻¹) |
| --- | --- | --- |
| 1 | 25 | 23 |
| 2 | 25 | 23 |
| 3 | 25 | 23 |
| 4 | 25 | 23 |
| 5 | 39 | 36 |
| 6 | 39 | 38 |
| 7 | 50 | 46 |
| 8 | 50 | 46 |
| 9 | 50 | 46 |
| 10 | 50 | 46 |
| 11 | 72 | 65 |
| 12 | 72 | 65 |
| 13 | 72 | 67 |
| 14 | 72 | 67 |
| 15 | 72 | 70 |
| 16 | 74 | 72 |
| 17 | 89 | 82 |
| 18 | 89 | 82 |
| 19 | 90 | 84 |
| 20 | 90 | 84 |
| 21 | 92 | 88 |
| 22 | 109 | 99 |
| 23 | 109 | 99 |
| 24 | 110 | 101 |
| 25 | 110 | 101 |
| 26 | 111 | 105 |
| 27 | 115 | 105 |
| 28 | 115 | 113 |
| 29 | 116 | 117 |
| 30 | 118 | 119 |
| 31 | 140 | 136 |
| 32 | 140 | 136 |
| 33 | 141 | 137 |
| 34 | 141 | 137 |
| 35 | 141 | 137 |
| 36 | 141 | 137 |
| 37 | 157 | 150 |
| 38 | 158 | 150 |
| 39 | 160 | 153 |
| 40 | 165 | 154 |
| 41 | 167 | 157 |
| 42 | 167 | 159 |
| 43 | 178 | 169 |
| 44 | 188 | 172 |
| 45 | 190 | 173 |
| 46 | 191 | 178 |
| 47 | 191 | 178 |
| 48 | 191 | 178 |
| 49 | 191 | 178 |
| 50 | 191 | 178 |
| 51 | 193 | 179 |
| 52 | 193 | 179 |
| 53 | 199 | 180 |
| 54 | 200 | 180 |
| 55 | 200 | 194 |
| 56 | 200 | 194 |
| 57 | 200 | 194 |
| 58 | 200 | 194 |
| 59 | 202 | 194 |
| 60 | 202 | 195 |
| 61 | 230 | 205 |
| 62 | 231 | 205 |
| 63 | 232 | 205 |
| 64 | 235 | 205 |
| 65 | 235 | 205 |
| 66 | 235 | 206 |
| 67 | 235 | 215 |
| 68 | 236 | 216 |
| 69 | 236 | 216 |
| 70 | 237 | 223 |
| 71 | 238 | 224 |
| 72 | 240 | 224 |
| 73 | 240 | 226 |
| 74 | 244 | 227 |
| 75 | 246 | 227 |
| 76 | 248 | 227 |
| 77 | 248 | 227 |
| 78 | 248 | 227 |
| 79 | 248 | 227 |
| 80 | 248 | 227 |
| 81 | 248 | 227 |
| 82 | 251 | 228 |
| 83 | 251 | 228 |
| 84 | 252 | 228 |
| 85 | 252 | 242 |
| 86 | 252 | 243 |
| 87 | 252 | 243 |
| 88 | 264 | 243 |
| 89 | 264 | 243 |
| 90 | 264 | 243 |
| 91 | 264 | 252 |
| 92 | 265 | 252 |
| 93 | 265 | 253 |
| 94 | 273 | 272 |
| 95 | 274 | 274 |
| 96 | 279 | 274 |
| 97 | 290 | 274 |
| 98 | 290 | 274 |
| 99 | 290 | 275 |
| 100 | 290 | 288 |
| 101 | 292 | 289 |
| 102 | 292 | 290 |
| 103 | 303 | 307 |
| 104 | 304 | 307 |
| 105 | 304 | 308 |

Paired in order of frequency, the learned potential's 105 optical modes differ from DFT's by 13 cm⁻¹ in root mean square, and by 30 at most. Above 100 cm⁻¹ the potential is 5.9% lower at the median. Its lowest is 23 cm⁻¹ and its highest 308. Each method is on its own relaxed cell.

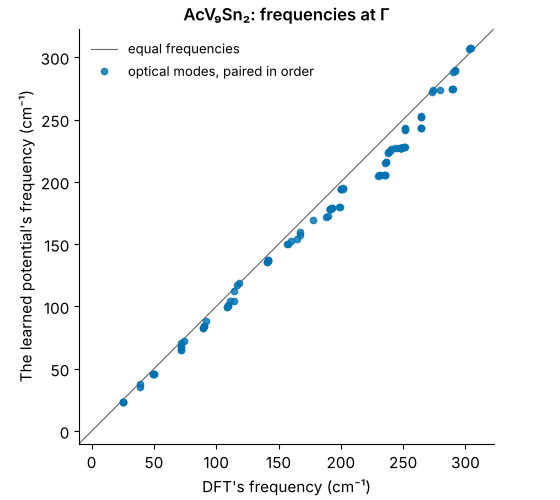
The optical frequencies at Γ of ordering F1-2 (P-3m1), in the learned potential against DFT, paired in order of frequency and not by symmetry. An imaginary frequency is drawn as negative.

```
Our DFT code, r²SCAN+rVV10 with spin, a relaxation of the cell and the atoms: 12 atoms (P-3m1 at rest), 9×9×3 k-points, 500 eV, 46 s on one NVIDIA H100 GPU
Our DFT code, r²SCAN+rVV10 with spin, the forces and stress at rest: 12 atoms (P-3m1 at rest), 9×9×3 k-points, 500 eV, 10 s on one NVIDIA H100 GPU
Our DFT code, r²SCAN+rVV10 with spin, the forces of a displaced cell: 12 atoms (P-3m1 at rest), 9×9×3 k-points, 500 eV, 23 s (median of 12 runs) on one NVIDIA H100 GPU
Our DFT code, r²SCAN+rVV10 with spin, the forces of a frozen mode: 12 atoms (P-3m1 at rest), 9×9×3 k-points, 500 eV, 16 s (median of 4 runs) on one NVIDIA H100 GPU
Our DFT code, r²SCAN+rVV10 with spin, the forces of a frozen mode: 12 atoms (P-3m1 at rest), 14×14×4 k-points, 500 eV, 39 s (median of 4 runs) on one NVIDIA H100 GPU
Our DFT code, r²SCAN+rVV10 with spin, the forces of a frozen mode: 12 atoms (P-3m1 at rest), 9×9×3 k-points, 650 eV, 21 s (median of 4 runs) on one NVIDIA H100 GPU
Our DFT code, r²SCAN+rVV10 with spin, a relaxation of the cell and the atoms: 36 atoms (P-3m1 at rest), 9×9×1 k-points, 500 eV, 98 s on one NVIDIA H100 GPU
Our DFT code, r²SCAN+rVV10 with spin, the forces and stress at rest: 36 atoms (P-3m1 at rest), 9×9×1 k-points, 500 eV, 24 s on one NVIDIA H100 GPU
Our DFT code, r²SCAN+rVV10 with spin, the forces of a displaced cell: 36 atoms (P-3m1 at rest), 9×9×1 k-points, 500 eV, 55 s (median of 36 runs) on one NVIDIA H100 GPU
Our DFT code, r²SCAN+rVV10 with spin, the forces of a frozen mode: 36 atoms (P-3m1 at rest), 9×9×1 k-points, 500 eV, 40 s (median of 4 runs) on one NVIDIA H100 GPU
Our DFT code, r²SCAN+rVV10 with spin, the forces of a frozen mode: 36 atoms (P-3m1 at rest), 14×14×2 k-points, 500 eV, 129 s (median of 4 runs) on one NVIDIA H100 GPU
Our DFT code, r²SCAN+rVV10 with spin, the forces of a frozen mode: 36 atoms (P-3m1 at rest), 9×9×1 k-points, 650 eV, 58 s (median of 4 runs) on one NVIDIA H100 GPU
```

### Limits

Only Γ was calculated, so these modes say nothing of distortions that enlarge the cell. They are harmonic, at 0 K.

## Field gradients and hyperfine fields at the nuclei of AcV9Sn2, polymorph F1

A nucleus with a spin above 1/2 isn't spherical, so its energy depends on its direction in the gradient of the electric field at its site. That gradient is a traceless tensor, zero at a cubic site, and comes mostly from the atom's own p and d electrons close to the nucleus. It is therefore a sensitive mark of how a site is bonded. Its principal values are ordered so that |Vxx| ≤ |Vyy| ≤ |Vzz|, and it is described by Vzz and the asymmetry η = |Vxx − Vyy|/|Vzz|. The sign of Vzz means little where η is near 1.

VASP finds the tensor from the all-electron density that the PAW method rebuilds inside each atom. The structures are held as they were relaxed in r²SCAN+rVV10, and the dispersion term, which hardly touches the density, is left out here. Each run is made in r²SCAN and again in LAK, a meta-GGA of another design, and the difference is the error bar. Each functional has its own zero of total energy, so the two energies can't be compared. The bar shows how far a value hangs on the functional, and leaves out the error of the structure, vibrations and spin–orbit coupling. Like atoms' values are averaged. A gradient under 0.005×10²¹ V/m² is within the numerical noise, and gets no η or coupling.

The coupling C_Q = eQVzz/h sets the levels of H = h C_Q [3Iz² − I(I + 1) + η(Ix² − Iy²)]/(4I(2I − 1)), whose transitions in no magnetic field are the lines of quadrupole resonance. Nuclear constants, which are inputs: ⁵¹V, spin 7/2, Q = -52 mb; ¹¹⁹Sn's excited level, Q = -132 mb, Eγ = 23.87 keV.

In a magnet, the spin density at and around a nucleus gives it a field. The contact part has a share from the valence electrons and one from the core, which their exchange polarises. VASP estimates the core's share afterwards, and in PBE whatever the valence's functional. The field at an ion with a large moment also hangs strongly on how exchange is treated, so it is far less sure than the change between two meta-GGAs says. The core here is only what the PAW file freezes, so a semicore s shell that the file treats as valence counts in the valence share. The two shares have opposite signs at an ion with a large moment. The dipolar part, from the spin density round the nucleus, is a traceless tensor, of which the principal value of largest size is given. The orbital part is left out.

Orderings of polymorph F1: F1-1, P-3m1, 12 atoms, standing for orderings with 86% of the polymorph's weight at 300 K; F1-2, P-3m1, 36 atoms, standing for orderings with 14% of the polymorph's weight at 300 K. Taken as metals: AcV9Sn2, V, Ac3Sn5, V7Sn.

Spins in F1-1 are collinear and opposed, as relaxed, which need not be the lowest order; in F1-2 are collinear and opposed, as relaxed, which need not be the lowest order, though one or more runs here ended with 7.4 μB in the cell, where the relaxation had 8.2. No phase here has a Hubbard U.

For reference, V, Ac3Sn5 and V7Sn are relaxed in the same way and put through the same calculation. They made up the lowest mixture of competing phases at 0 K in the learned potential of the structure search. DFT may favour another mixture, so a sample that split could hold other phases, with other spectra.

### AcV9Sn2, polymorph F1, ordering F1-1

Within 0.02 Å its space group is P-3m1, and its cell of 12 atoms has these vectors in Å, which fix x, y and z: a₁ = (4.3729, 0.0000, 0.0000); a₂ = (-2.1864, 3.7870, 0.0000); a₃ = (0.0000, 0.0000, 13.0833). Each atom's number in VASP's tables for this cell (a supercell has its own), its site and its fractional coordinates are:

```
  1 V1    0.33333 0.66667 0.75968
  2 V2    0.33333 0.66667 0.12189
  3 V3    0.33333 0.66667 0.93811
  4 V3    0.66667 0.33333 0.06189
  5 V2    0.66667 0.33333 0.87811
  6 V1    0.66667 0.33333 0.24032
  7 V4    0.00000 0.00000 0.00000
  8 V5    0.00000 0.00000 0.80362
  9 V5    0.00000 0.00000 0.19638
 10 Sn1   0.33333 0.66667 0.33115
 11 Sn1   0.66667 0.33333 0.66885
 12 Ac1   0.00000 0.00000 0.50000
```

| Site | Atoms in the cell | Neighbours (within 1.2 times either atom's nearest, as they are or scaled by covalent radii, with no atom but hydrogen between; a cation among anions lists only those) |
| --- | --- | --- |
| V1 | 2 | 4 V at 2.33–2.59 Å; 3 Sn at 2.79 Å |
| V2 | 2 | 10 V at 2.40–2.99 Å; 1 Sn at 2.74 Å |
| V3 | 2 | 8 V at 2.33–2.65 Å; 3 V at 3.08 Å |
| V4 | 1 | 14 V at 2.57–2.99 Å |
| V5 | 2 | 7 V at 2.57–2.71 Å; 3 V at 3.08 Å; 3 Sn at 3.08 Å; 1 Ac at 3.97 Å |
| Sn1 | 2 | 7 V at 2.74–3.08 Å; 3 Ac at 3.35 Å |
| Ac1 | 1 | 6 Sn at 3.35 Å; 2 V at 3.97 Å; 6 Ac at 4.37 Å |

The main run is in r²SCAN, on a 11×11×3 mesh of k-points. Its settings, its last cycles and its gradients are:

```
ENCUT = 600
LASPH = True
EDIFF = 2.4e-06
ISMEAR = 0
SIGMA = 0.1
ISPIN = 2
METAGGA = R2SCAN
LEFG = True
LHYPERFINE = True
NGYROMAG = 1 1 1

       N       E                     dE             d eps       ncg     rms          rms(c)
DAV:  38    -0.265046418711E+03   -0.11966E-04   -0.92037E-05 19064   0.778E-02    0.124E-02
DAV:  39    -0.265046424451E+03   -0.57398E-05   -0.46074E-05 17128   0.783E-02    0.124E-02
DAV:  40    -0.265046425278E+03   -0.82705E-06   -0.19867E-05 14376   0.534E-02
   1 F= -.26504643E+03 E0= -.26502836E+03  d E =-.361351E-01  mag=     2.7236

Electric field gradients (V/A^2)
---------------------------------------------------------------------
 ion       V_xx      V_yy      V_zz      V_xy      V_xz      V_yz
---------------------------------------------------------------------
   1     -11.971   -11.972    23.943    -0.001     0.000     0.000
   2     -16.155   -16.156    32.310    -0.001     0.000     0.000
   3     -18.632   -18.633    37.264    -0.001     0.000     0.000
   4     -18.632   -18.633    37.264    -0.001     0.000     0.000
   5     -16.155   -16.156    32.310    -0.001     0.000     0.000
   6     -11.971   -11.972    23.943    -0.001     0.000     0.000
   7      -3.666    -3.667     7.333    -0.001     0.000     0.000
   8      -7.740    -7.741    15.482    -0.001     0.000     0.000
   9      -7.740    -7.741    15.482    -0.001     0.000     0.000
  10      16.438    16.441   -32.879     0.002    -0.000    -0.000
  11      16.438    16.441   -32.879     0.002    -0.000    -0.000
  12      42.515    42.515   -85.030    -0.000    -0.000    -0.000
```

For an error bar it is repeated in LAK, on a 11×11×3 mesh of k-points. Its settings, its last cycles and its gradients are:

```
ENCUT = 600
LASPH = True
EDIFF = 2.4e-06
ISMEAR = 0
SIGMA = 0.1
ISPIN = 2
METAGGA = LAK
LEFG = True
LHYPERFINE = True
NGYROMAG = 1 1 1

       N       E                     dE             d eps       ncg     rms          rms(c)
DAV:  45     0.813973301902E+02   -0.35414E-05   -0.51753E-05 18168   0.492E-02    0.972E-03
DAV:  46     0.813973278515E+02   -0.23387E-05   -0.46698E-05 16968   0.568E-02    0.982E-03
DAV:  47     0.813973283218E+02    0.47028E-06   -0.22297E-05 15912   0.533E-02
   1 F= 0.81397328E+02 E0= 0.81414824E+02  d E =-.349919E-01  mag=     3.1805

Electric field gradients (V/A^2)
---------------------------------------------------------------------
 ion       V_xx      V_yy      V_zz      V_xy      V_xz      V_yz
---------------------------------------------------------------------
   1     -12.152   -12.153    24.304    -0.001     0.000     0.000
   2     -15.910   -15.911    31.821    -0.001     0.000     0.000
   3     -18.532   -18.533    37.065    -0.001     0.000     0.000
   4     -18.532   -18.533    37.065    -0.001     0.000     0.000
   5     -15.910   -15.911    31.821    -0.001     0.000     0.000
   6     -12.152   -12.153    24.304    -0.001     0.000     0.000
   7      -3.975    -3.976     7.950    -0.001     0.000     0.000
   8      -7.625    -7.626    15.250    -0.001     0.000     0.000
   9      -7.625    -7.626    15.250    -0.001     0.000     0.000
  10      16.667    16.670   -33.337     0.002     0.000    -0.000
  11      16.667    16.670   -33.337     0.002     0.000    -0.000
  12      47.963    47.963   -95.926    -0.000    -0.000    -0.000
```

In r²SCAN, every nucleus was given a gyromagnetic ratio of 1 MHz/T, so a coupling in MHz, times half of the cell's moment of 2.724 μB, is a field in tesla.

```
Fermi contact (isotropic) hyperfine coupling parameter (MHz)
 -------------------------------------------------------------
  ion      A_pw      A_1PS     A_1AE     A_1c      A_tot
 -------------------------------------------------------------
   1      10.772    10.763    27.394   -16.154    27.403
   2      -9.029    -9.021   -21.401    13.603   -21.409
   3      -0.180    -0.179     0.162     0.256     0.161
   4      -0.180    -0.179     0.162     0.256     0.161
   5      -9.029    -9.021   -21.401    13.603   -21.409
   6      10.772    10.763    27.394   -16.154    27.403
   7       4.175     4.172    13.744    -6.274    13.747
   8       4.441     4.435    11.453    -6.655    11.459
   9       4.441     4.435    11.453    -6.655    11.459
  10       0.098     0.099    -8.485    -0.118    -8.486
  11       0.098     0.099    -8.485    -0.118    -8.486
  12       0.013     0.011    -6.924    -0.198    -6.922

Dipolar hyperfine coupling parameters (MHz)
 ---------------------------------------------------------------------
  ion      A_xx      A_yy      A_zz      A_xy      A_xz      A_yz
 ---------------------------------------------------------------------
   1       0.806     0.806    -1.612     0.000     0.000     0.000
   2      -0.012    -0.012     0.024    -0.000    -0.000    -0.000
   3       0.013     0.013    -0.026    -0.000    -0.000     0.000
   4       0.013     0.013    -0.026    -0.000    -0.000     0.000
   5      -0.012    -0.012     0.024    -0.000    -0.000    -0.000
   6       0.806     0.806    -1.612     0.000     0.000     0.000
   7       0.119     0.119    -0.238     0.000     0.000     0.000
   8       0.299     0.299    -0.597     0.000     0.000     0.000
   9       0.299     0.299    -0.597     0.000     0.000     0.000
  10      -0.540    -0.540     1.080     0.000    -0.000     0.000
  11      -0.540    -0.540     1.080     0.000    -0.000     0.000
  12       1.157     1.157    -2.314     0.000    -0.000    -0.000
```

In LAK, every nucleus was given a gyromagnetic ratio of 1 MHz/T, so a coupling in MHz, times half of the cell's moment of 3.181 μB, is a field in tesla.

```
Fermi contact (isotropic) hyperfine coupling parameter (MHz)
 -------------------------------------------------------------
  ion      A_pw      A_1PS     A_1AE     A_1c      A_tot
 -------------------------------------------------------------
   1       9.906     9.895    29.928   -14.736    29.939
   2      -8.980    -8.967   -26.624    13.386   -26.638
   3       0.099     0.098     0.945    -0.161     0.945
   4       0.099     0.098     0.945    -0.161     0.945
   5      -8.980    -8.967   -26.624    13.386   -26.638
   6       9.906     9.895    29.928   -14.736    29.939
   7       5.488     5.478    20.435    -8.161    20.445
   8       4.240     4.237    13.375    -6.295    13.379
   9       4.240     4.237    13.375    -6.295    13.379
  10       0.087     0.090   -10.854    -0.123   -10.857
  11       0.087     0.090   -10.854    -0.123   -10.857
  12       0.013     0.011    -7.810    -0.226    -7.808

Dipolar hyperfine coupling parameters (MHz)
 ---------------------------------------------------------------------
  ion      A_xx      A_yy      A_zz      A_xy      A_xz      A_yz
 ---------------------------------------------------------------------
   1       0.565     0.565    -1.129     0.000     0.000     0.000
   2      -0.017    -0.017     0.033    -0.000    -0.000    -0.000
   3      -0.088    -0.088     0.177    -0.000    -0.000     0.000
   4      -0.088    -0.088     0.177    -0.000    -0.000     0.000
   5      -0.017    -0.017     0.033    -0.000    -0.000    -0.000
   6       0.565     0.565    -1.129     0.000     0.000     0.000
   7      -0.070    -0.070     0.139    -0.000     0.000     0.000
   8       0.139     0.139    -0.278     0.000     0.000     0.000
   9       0.139     0.139    -0.278     0.000     0.000     0.000
  10      -0.543    -0.543     1.086     0.000    -0.000     0.000
  11      -0.543    -0.543     1.086     0.000    -0.000     0.000
  12       1.192     1.192    -2.383     0.000    -0.000    -0.000
```

At V3, atom 3 of the table, the tensor's principal values are -18.63, -18.63 and 37.26 V/Å². As 1 V/Å² is 10²⁰ V/m², Vzz = 3.726×10²¹ V/m², and η = |-1.863 − (-1.863)|/3.726 = 0.00. Its coupling is C_Q = eQVzz/h = 0.02418 × (-52) × (3.726) = -4.685 MHz. At Sn1 the Mössbauer line splits by (e|QVzz|/2)√(1 + η²/3) c/Eγ = (132×10⁻³¹ × 3.288×10²¹/2) × 1.000 × c/(23.87×10³) = 0.27 mm/s.

| Site | Atoms | Vzz (10²¹ V/m²) | η |
| --- | --- | --- | --- |
| V1 | 2 | +2.394 ± 0.036 | 0.00 ± <0.01 |
| V2 | 2 | +3.231 ± 0.049 | 0.00 ± <0.01 |
| V3 | 2 | +3.726 ± 0.020 | 0.00 ± <0.01 |
| V4 | 1 | +0.733 ± 0.062 | 0.00 ± <0.01 |
| V5 | 2 | +1.548 ± 0.023 | 0.00 ± <0.01 |
| Sn1 | 2 | -3.288 ± 0.046 | 0.00 ± <0.01 |
| Ac1 | 1 | -8.503 ± 1.090 | 0.00 ± <0.01 |

| Site | Nucleus | C_Q (MHz) | Lines with no applied or hyperfine field (MHz) |
| --- | --- | --- | --- |
| V1 | ⁵¹V | -3.01 ± 0.05 | 0.22, 0.43, 0.65 |
| V2 | ⁵¹V | -4.06 ± 0.06 | 0.29, 0.58, 0.87 |
| V3 | ⁵¹V | -4.69 ± 0.03 | 0.33, 0.67, 1.00 |
| V4 | ⁵¹V | -0.922 ± 0.078 | 0.066, 0.132, 0.198 |
| V5 | ⁵¹V | -1.95 ± 0.03 | 0.14, 0.28, 0.42 |

| Site | Nucleus | Quadrupole splitting (mm/s) |
| --- | --- | --- |
| Sn1 | ¹¹⁹Sn | 0.27 ± <0.01 |

A contact field is the valence coupling A_tot and the core's A_1c together. The table's values are r²SCAN's, but for its last column. At V1 the field is (27.403 + (-16.154)) × 1.362 = 15.32 T. A negative field opposes the cell's net magnetic moment. Moments are those inside a sphere round each atom.

| Site | Moment (μB) | Valence part (T) | Core part (T) | Contact field (T) | Largest dipolar part (T) | Contact field in LAK (T) |
| --- | --- | --- | --- | --- | --- | --- |
| V1 | +1.380 | +37.32 | -22.00 | +15.32 ± 8.86 | -2.20 | +24.18 |
| V2 | -1.153 | -29.16 | +18.52 | -10.63 ± 10.44 | +0.03 | -21.07 |
| V3 | -0.017 | +0.22 | +0.35 | +0.57 ± 0.68 | -0.04 | +1.25 |
| V4 | +0.548 | +18.72 | -8.54 | +10.18 ± 9.36 | -0.32 | +19.53 |
| V5 | +0.563 | +15.61 | -9.06 | +6.54 ± 4.72 | -0.81 | +11.27 |
| Sn1 | -0.028 | -11.56 | -0.16 | -11.72 ± 5.74 | +1.47 | -17.46 |
| Ac1 | -0.014 | -9.43 | -0.27 | -9.70 ± 3.08 | -3.15 | -12.78 |

### AcV9Sn2, polymorph F1, ordering F1-2

Within 0.02 Å its space group is P-3m1, and its cell of 36 atoms has these vectors in Å, which fix x, y and z: a₁ = (4.3706, 0.0000, 0.0000); a₂ = (-2.1853, 3.7851, 0.0000); a₃ = (0.0000, 0.0000, 39.2231). Each atom's number in VASP's tables for this cell (a supercell has its own), its site and its fractional coordinates are:

```
  1 V1    0.33333 0.66667 0.74749
  2 V2    0.33333 0.66667 0.97940
  3 V3    0.33333 0.66667 0.68756
  4 V4    0.33333 0.66667 0.91957
  5 V5    0.66667 0.33333 0.95953
  6 V6    0.66667 0.33333 0.70737
  7 V7    0.00000 0.00000 0.00000
  8 V8    0.00000 0.00000 0.73238
  9 V9    0.00000 0.00000 0.93455
 10 V10   0.00000 0.00000 0.39885
 11 V11   0.66667 0.33333 0.64631
 12 V11   0.33333 0.66667 0.35369
 13 V12   0.66667 0.33333 0.58684
 14 V13   0.33333 0.66667 0.62620
 15 V13   0.66667 0.33333 0.37380
 16 V14   0.00000 0.00000 0.66706
 17 V12   0.33333 0.66667 0.41316
 18 V10   0.00000 0.00000 0.60115
 19 V6    0.33333 0.66667 0.29263
 20 V5    0.33333 0.66667 0.04047
 21 V4    0.66667 0.33333 0.08043
 22 V3    0.66667 0.33333 0.31244
 23 V2    0.66667 0.33333 0.02060
 24 V1    0.66667 0.33333 0.25251
 25 V14   0.00000 0.00000 0.33294
 26 V9    0.00000 0.00000 0.06545
 27 V8    0.00000 0.00000 0.26762
 28 Sn1   0.66667 0.33333 0.77706
 29 Sn2   0.66667 0.33333 0.88987
 30 Sn3   0.66667 0.33333 0.44361
 31 Sn3   0.33333 0.66667 0.55639
 32 Sn2   0.33333 0.66667 0.11013
 33 Sn1   0.33333 0.66667 0.22294
 34 Ac1   0.00000 0.00000 0.83344
 35 Ac2   0.00000 0.00000 0.50000
 36 Ac1   0.00000 0.00000 0.16656
```

| Site | Atoms in the cell | Neighbours (within 1.2 times either atom's nearest, as they are or scaled by covalent radii, with no atom but hydrogen between; a cation among anions lists only those) |
| --- | --- | --- |
| V1 | 2 | 4 V at 2.35–2.59 Å; 3 Sn at 2.78 Å |
| V2 | 2 | 8 V at 2.35–2.65 Å; 3 V at 3.08 Å |
| V3 | 2 | 8 V at 2.35–2.65 Å |
| V4 | 2 | 4 V at 2.35–2.59 Å; 3 Sn at 2.78 Å |
| V5 | 2 | 10 V at 2.40–2.98 Å; 1 Sn at 2.73 Å |
| V6 | 2 | 10 V at 2.40–2.98 Å; 1 Sn at 2.73 Å |
| V7 | 1 | 14 V at 2.57–2.98 Å |
| V8 | 2 | 7 V at 2.56–2.71 Å; 3 Sn at 3.07 Å; 1 Ac at 3.96 Å |
| V9 | 2 | 7 V at 2.57–2.71 Å; 3 Sn at 3.07 Å; 3 V at 3.08 Å; 1 Ac at 3.97 Å |
| V10 | 2 | 7 V at 2.59–2.71 Å; 3 Sn at 3.07 Å; 3 V at 3.08 Å; 1 Ac at 3.97 Å |
| V11 | 2 | 8 V at 2.33–2.65 Å; 3 V at 3.08 Å |
| V12 | 2 | 4 V at 2.33–2.59 Å; 3 Sn at 2.79 Å |
| V13 | 2 | 10 V at 2.41–2.99 Å; 1 Sn at 2.74 Å |
| V14 | 2 | 14 V at 2.56–2.99 Å |
| Sn1 | 2 | 7 V at 2.73–3.07 Å; 3 Ac at 3.36 Å |
| Sn2 | 2 | 7 V at 2.73–3.07 Å; 3 Ac at 3.36 Å |
| Sn3 | 2 | 7 V at 2.74–3.07 Å; 3 Ac at 3.36 Å |
| Ac1 | 2 | 6 Sn at 3.36 Å; 2 V at 3.96 Å; 6 Ac at 4.37 Å |
| Ac2 | 1 | 6 Sn at 3.36 Å; 2 V at 3.97 Å; 6 Ac at 4.37 Å |

The main run is in r²SCAN, on a 11×11×1 mesh of k-points. Its settings, its last cycles and its gradients are:

```
ENCUT = 600
LASPH = True
EDIFF = 7.2e-06
ISMEAR = 0
SIGMA = 0.1
ISPIN = 2
METAGGA = R2SCAN
LEFG = True
LHYPERFINE = True
NGYROMAG = 1 1 1

       N       E                     dE             d eps       ncg     rms          rms(c)
DAV:  48    -0.795072814976E+03   -0.20465E-04   -0.11012E-04 20355   0.618E-02    0.379E-02
DAV:  49    -0.795072843637E+03   -0.28662E-04   -0.14895E-04 21300   0.548E-02    0.380E-02
DAV:  50    -0.795072850095E+03   -0.64575E-05   -0.65667E-05 18675   0.564E-02
   1 F= -.79507285E+03 E0= -.79501481E+03  d E =-.116090E+00  mag=     7.4197

Electric field gradients (V/A^2)
---------------------------------------------------------------------
 ion       V_xx      V_yy      V_zz      V_xy      V_xz      V_yz
---------------------------------------------------------------------
   1     -12.753   -12.754    25.507    -0.001     0.000     0.000
   2     -18.620   -18.621    37.241    -0.001     0.000     0.000
   3     -18.049   -18.051    36.100    -0.001     0.000     0.000
   4     -12.673   -12.675    25.348    -0.001     0.000     0.000
   5     -16.080   -16.081    32.161    -0.001     0.000     0.000
   6     -16.099   -16.101    32.200    -0.001     0.000     0.000
   7      -3.170    -3.171     6.340    -0.001     0.000     0.000
   8      -8.355    -8.357    16.712    -0.001     0.000     0.000
   9      -9.173    -9.174    18.347    -0.001     0.000     0.000
  10      -8.198    -8.198    16.396    -0.001     0.000     0.000
  11     -18.944   -18.945    37.889    -0.001     0.000     0.000
  12     -18.944   -18.945    37.889    -0.001     0.000     0.000
  13     -11.881   -11.882    23.763    -0.001     0.000     0.000
  14     -16.108   -16.109    32.218    -0.001     0.000     0.000
  15     -16.108   -16.109    32.218    -0.001     0.000     0.000
  16      -3.410    -3.410     6.820    -0.000     0.000     0.000
  17     -11.881   -11.882    23.763    -0.001     0.000     0.000
  18      -8.198    -8.198    16.396    -0.001     0.000     0.000
  19     -16.099   -16.101    32.200    -0.001     0.000     0.000
  20     -16.080   -16.081    32.161    -0.001     0.000     0.000
  21     -12.673   -12.675    25.348    -0.001     0.000     0.000
  22     -18.049   -18.051    36.100    -0.001     0.000     0.000
  23     -18.620   -18.621    37.241    -0.001     0.000     0.000
  24     -12.753   -12.754    25.507    -0.001     0.000     0.000
  25      -3.410    -3.410     6.820    -0.000     0.000     0.000
  26      -9.173    -9.174    18.347    -0.001     0.000     0.000
  27      -8.355    -8.357    16.712    -0.001     0.000     0.000
  28       6.371     6.373   -12.744     0.002    -0.000    -0.000
  29       7.167     7.170   -14.337     0.002    -0.000    -0.000
  30      17.075    17.078   -34.153     0.002    -0.000    -0.000
  31      17.075    17.078   -34.153     0.002    -0.000    -0.000
  32       7.167     7.170   -14.337     0.002    -0.000    -0.000
  33       6.371     6.373   -12.744     0.002    -0.000    -0.000
  34      71.240    71.240  -142.480    -0.000    -0.000    -0.000
  35      43.272    43.271   -86.543    -0.000    -0.000    -0.000
  36      71.240    71.240  -142.480    -0.000    -0.000    -0.000
```

For an error bar it is repeated in LAK, on a 11×11×1 mesh of k-points. Its settings, its last cycles and its gradients are:

```
ENCUT = 600
LASPH = True
EDIFF = 1.08e-05
ISMEAR = 0
SIGMA = 0.1
ISPIN = 2
METAGGA = LAK
LEFG = True
LHYPERFINE = True
NGYROMAG = 1 1 1

       N       E                     dE             d eps       ncg     rms          rms(c)
DAV:  55     0.244302914116E+03   -0.15190E-04   -0.12319E-04 20370   0.592E-02    0.317E-02
DAV:  56     0.244302893447E+03   -0.20669E-04   -0.99999E-05 19395   0.566E-02    0.322E-02
DAV:  57     0.244302883046E+03   -0.10401E-04   -0.87471E-05 18900   0.544E-02
   1 F= 0.24430288E+03 E0= 0.24436281E+03  d E =-.119846E+00  mag=     8.7342

Electric field gradients (V/A^2)
---------------------------------------------------------------------
 ion       V_xx      V_yy      V_zz      V_xy      V_xz      V_yz
---------------------------------------------------------------------
   1     -12.739   -12.740    25.478    -0.001     0.000     0.000
   2     -17.525   -17.527    35.052    -0.001     0.000     0.000
   3     -17.902   -17.903    35.805    -0.001     0.000     0.000
   4     -12.015   -12.016    24.031    -0.001     0.000     0.000
   5     -16.140   -16.141    32.280    -0.001     0.000     0.000
   6     -15.916   -15.918    31.834    -0.001     0.000     0.000
   7      -3.471    -3.472     6.943    -0.001     0.000     0.000
   8      -7.978    -7.979    15.957    -0.001     0.000     0.000
   9      -8.538    -8.539    17.077    -0.000     0.000     0.000
  10      -7.964    -7.965    15.929    -0.001     0.000     0.000
  11     -18.416   -18.417    36.833    -0.001     0.000     0.000
  12     -18.416   -18.417    36.833    -0.001     0.000     0.000
  13     -11.904   -11.905    23.809    -0.001     0.000     0.000
  14     -15.998   -15.999    31.998    -0.001     0.000     0.000
  15     -15.998   -15.999    31.998    -0.001     0.000     0.000
  16      -3.687    -3.688     7.375    -0.001     0.000     0.000
  17     -11.904   -11.905    23.809    -0.001     0.000     0.000
  18      -7.964    -7.965    15.929    -0.001     0.000     0.000
  19     -15.916   -15.918    31.834    -0.001     0.000     0.000
  20     -16.140   -16.141    32.280    -0.001     0.000     0.000
  21     -12.015   -12.016    24.031    -0.001     0.000     0.000
  22     -17.902   -17.903    35.805    -0.001     0.000     0.000
  23     -17.525   -17.527    35.052    -0.001     0.000     0.000
  24     -12.739   -12.740    25.478    -0.001     0.000     0.000
  25      -3.687    -3.688     7.375    -0.001     0.000     0.000
  26      -8.538    -8.539    17.077    -0.000     0.000     0.000
  27      -7.978    -7.979    15.957    -0.001     0.000     0.000
  28       5.758     5.760   -11.518     0.002    -0.000    -0.000
  29       6.595     6.598   -13.193     0.002     0.000    -0.000
  30      17.265    17.267   -34.532     0.002    -0.000    -0.000
  31      17.265    17.267   -34.532     0.002    -0.000    -0.000
  32       6.595     6.598   -13.193     0.002     0.000    -0.000
  33       5.758     5.760   -11.518     0.002    -0.000    -0.000
  34      79.233    79.233  -158.466    -0.000    -0.000    -0.000
  35      48.727    48.726   -97.453    -0.000    -0.000    -0.000
  36      79.233    79.233  -158.466    -0.000    -0.000    -0.000
```

In r²SCAN, every nucleus was given a gyromagnetic ratio of 1 MHz/T, so a coupling in MHz, times half of the cell's moment of 7.420 μB, is a field in tesla.

```
Fermi contact (isotropic) hyperfine coupling parameter (MHz)
 -------------------------------------------------------------
  ion      A_pw      A_1PS     A_1AE     A_1c      A_tot
 -------------------------------------------------------------
   1       4.036     4.033    10.041    -6.057    10.044
   2      -0.147    -0.147    -0.135     0.218    -0.135
   3      -0.137    -0.137    -0.070     0.202    -0.070
   4       3.978     3.975     9.874    -5.970     9.877
   5      -3.227    -3.224    -7.675     4.862    -7.678
   6      -3.223    -3.221    -7.735     4.855    -7.738
   7       1.482     1.481     4.820    -2.228     4.821
   8       1.188     1.187     3.478    -1.776     3.479
   9       1.313     1.311     3.629    -1.965     3.631
  10       1.708     1.706     4.356    -2.561     4.358
  11      -0.078    -0.078    -0.013     0.112    -0.014
  12      -0.078    -0.078    -0.013     0.112    -0.014
  13       3.903     3.900     9.937    -5.855     9.940
  14      -3.342    -3.339    -7.890     5.036    -7.892
  15      -3.342    -3.339    -7.890     5.036    -7.892
  16       1.555     1.554     5.014    -2.337     5.015
  17       3.903     3.900     9.937    -5.855     9.940
  18       1.708     1.706     4.356    -2.561     4.358
  19      -3.223    -3.221    -7.735     4.855    -7.738
  20      -3.227    -3.224    -7.675     4.862    -7.678
  21       3.978     3.975     9.874    -5.970     9.877
  22      -0.137    -0.137    -0.070     0.202    -0.070
  23      -0.147    -0.147    -0.135     0.218    -0.135
  24       4.036     4.033    10.041    -6.057    10.044
  25       1.555     1.554     5.014    -2.337     5.015
  26       1.313     1.311     3.629    -1.965     3.631
  27       1.188     1.187     3.478    -1.776     3.479
  28       0.040     0.040    -3.501    -0.046    -3.502
  29       0.039     0.039    -3.482    -0.048    -3.483
  30       0.035     0.035    -3.024    -0.042    -3.024
  31       0.035     0.035    -3.024    -0.042    -3.024
  32       0.039     0.039    -3.482    -0.048    -3.483
  33       0.040     0.040    -3.501    -0.046    -3.502
  34      -0.002    -0.002    -6.223    -0.041    -6.222
  35       0.005     0.004    -2.539    -0.071    -2.538
  36      -0.002    -0.002    -6.223    -0.041    -6.222

Dipolar hyperfine coupling parameters (MHz)
 ---------------------------------------------------------------------
  ion      A_xx      A_yy      A_zz      A_xy      A_xz      A_yz
 ---------------------------------------------------------------------
   1       0.285     0.285    -0.571    -0.000     0.000     0.000
   2       0.034     0.034    -0.067    -0.000    -0.000     0.000
   3       0.023     0.023    -0.045    -0.000     0.000    -0.000
   4       0.290     0.290    -0.581    -0.000     0.000     0.000
   5       0.008     0.008    -0.017    -0.000     0.000    -0.000
   6       0.001     0.001    -0.002    -0.000    -0.000    -0.000
   7       0.039     0.039    -0.079     0.000    -0.000     0.000
   8       0.154     0.154    -0.308     0.000     0.000     0.000
   9       0.135     0.135    -0.270     0.000     0.000     0.000
  10       0.106     0.106    -0.212     0.000     0.000     0.000
  11       0.019     0.019    -0.037    -0.000     0.000    -0.000
  12       0.019     0.019    -0.037    -0.000     0.000    -0.000
  13       0.301     0.301    -0.602    -0.000     0.000     0.000
  14       0.002     0.002    -0.004    -0.000    -0.000    -0.000
  15       0.002     0.002    -0.004    -0.000    -0.000    -0.000
  16       0.041     0.041    -0.083    -0.000     0.000     0.000
  17       0.301     0.301    -0.602    -0.000     0.000     0.000
  18       0.106     0.106    -0.212     0.000     0.000     0.000
  19       0.001     0.001    -0.002    -0.000    -0.000    -0.000
  20       0.008     0.008    -0.017    -0.000     0.000    -0.000
  21       0.290     0.290    -0.581    -0.000     0.000     0.000
  22       0.023     0.023    -0.045    -0.000     0.000    -0.000
  23       0.034     0.034    -0.067    -0.000    -0.000     0.000
  24       0.285     0.285    -0.571    -0.000     0.000     0.000
  25       0.041     0.041    -0.083    -0.000     0.000     0.000
  26       0.135     0.135    -0.270     0.000     0.000     0.000
  27       0.154     0.154    -0.308     0.000     0.000     0.000
  28      -0.100    -0.100     0.200    -0.000     0.000    -0.000
  29      -0.106    -0.106     0.213     0.000     0.000     0.000
  30      -0.215    -0.215     0.430    -0.000     0.000    -0.000
  31      -0.215    -0.215     0.430    -0.000     0.000    -0.000
  32      -0.106    -0.106     0.213     0.000     0.000     0.000
  33      -0.100    -0.100     0.200    -0.000     0.000    -0.000
  34       0.399     0.399    -0.798    -0.000    -0.000    -0.000
  35       0.433     0.433    -0.865     0.000    -0.000    -0.000
  36       0.399     0.399    -0.798    -0.000    -0.000    -0.000
```

In LAK, every nucleus was given a gyromagnetic ratio of 1 MHz/T, so a coupling in MHz, times half of the cell's moment of 8.734 μB, is a field in tesla.

```
Fermi contact (isotropic) hyperfine coupling parameter (MHz)
 -------------------------------------------------------------
  ion      A_pw      A_1PS     A_1AE     A_1c      A_tot
 -------------------------------------------------------------
   1       3.638     3.634    10.839    -5.413    10.843
   2      -0.099    -0.100     0.034     0.144     0.035
   3      -0.047    -0.047     0.183     0.067     0.184
   4       3.581     3.577    10.653    -5.329    10.657
   5      -3.193    -3.188    -9.498     4.759    -9.503
   6      -3.195    -3.191    -9.549     4.762    -9.553
   7       1.810     1.806     7.015    -2.690     7.018
   8       1.232     1.230     4.234    -1.822     4.235
   9       1.441     1.440     4.597    -2.139     4.598
  10       1.635     1.634     5.021    -2.430     5.022
  11       0.010     0.009     0.257    -0.019     0.257
  12       0.010     0.009     0.257    -0.019     0.257
  13       3.563     3.559    10.803    -5.300    10.807
  14      -3.274    -3.269    -9.680     4.880    -9.685
  15      -3.274    -3.269    -9.680     4.880    -9.685
  16       1.973     1.970     7.376    -2.935     7.380
  17       3.563     3.559    10.803    -5.300    10.807
  18       1.635     1.634     5.021    -2.430     5.022
  19      -3.195    -3.191    -9.549     4.762    -9.553
  20      -3.193    -3.188    -9.498     4.759    -9.503
  21       3.581     3.577    10.653    -5.329    10.657
  22      -0.047    -0.047     0.183     0.067     0.184
  23      -0.099    -0.100     0.034     0.144     0.035
  24       3.638     3.634    10.839    -5.413    10.843
  25       1.973     1.970     7.376    -2.935     7.380
  26       1.441     1.440     4.597    -2.139     4.598
  27       1.232     1.230     4.234    -1.822     4.235
  28       0.035     0.036    -3.918    -0.046    -3.919
  29       0.035     0.036    -3.898    -0.046    -3.899
  30       0.031     0.032    -3.809    -0.043    -3.810
  31       0.031     0.032    -3.809    -0.043    -3.810
  32       0.035     0.036    -3.898    -0.046    -3.899
  33       0.035     0.036    -3.918    -0.046    -3.919
  34      -0.002    -0.001    -6.545    -0.050    -6.545
  35       0.005     0.005    -2.662    -0.079    -2.662
  36      -0.002    -0.001    -6.545    -0.050    -6.545

Dipolar hyperfine coupling parameters (MHz)
 ---------------------------------------------------------------------
  ion      A_xx      A_yy      A_zz      A_xy      A_xz      A_yz
 ---------------------------------------------------------------------
   1       0.206     0.206    -0.412     0.000     0.000     0.000
   2      -0.007    -0.007     0.014     0.000    -0.000     0.000
   3      -0.015    -0.015     0.031    -0.000     0.000    -0.000
   4       0.217     0.217    -0.433     0.000     0.000     0.000
   5      -0.007    -0.007     0.015    -0.000    -0.000    -0.000
   6      -0.005    -0.005     0.011    -0.000    -0.000    -0.000
   7      -0.004    -0.003     0.007     0.000     0.000     0.000
   8       0.093     0.093    -0.186     0.000     0.000     0.000
   9       0.071     0.071    -0.142     0.000     0.000     0.000
  10       0.049     0.049    -0.098     0.000     0.000     0.000
  11      -0.024    -0.024     0.048    -0.000     0.000    -0.000
  12      -0.024    -0.024     0.048    -0.000     0.000    -0.000
  13       0.211     0.211    -0.422     0.000     0.000     0.000
  14      -0.005    -0.005     0.009    -0.000    -0.000    -0.000
  15      -0.005    -0.005     0.009    -0.000    -0.000    -0.000
  16      -0.021    -0.021     0.041     0.000     0.000     0.000
  17       0.211     0.211    -0.422     0.000     0.000     0.000
  18       0.049     0.049    -0.098     0.000     0.000     0.000
  19      -0.005    -0.005     0.011    -0.000    -0.000    -0.000
  20      -0.007    -0.007     0.015    -0.000    -0.000    -0.000
  21       0.217     0.217    -0.433     0.000     0.000     0.000
  22      -0.015    -0.015     0.031    -0.000     0.000    -0.000
  23      -0.007    -0.007     0.014     0.000    -0.000     0.000
  24       0.206     0.206    -0.412     0.000     0.000     0.000
  25      -0.021    -0.021     0.041     0.000     0.000     0.000
  26       0.071     0.071    -0.142     0.000     0.000     0.000
  27       0.093     0.093    -0.186     0.000     0.000     0.000
  28      -0.115    -0.115     0.230    -0.000     0.000    -0.000
  29      -0.119    -0.119     0.237     0.000    -0.000     0.000
  30      -0.208    -0.208     0.416    -0.000     0.000    -0.000
  31      -0.208    -0.208     0.416    -0.000     0.000    -0.000
  32      -0.119    -0.119     0.237     0.000    -0.000     0.000
  33      -0.115    -0.115     0.230    -0.000     0.000    -0.000
  34       0.399     0.399    -0.797    -0.000    -0.000    -0.000
  35       0.440     0.440    -0.880     0.000    -0.000    -0.000
  36       0.399     0.399    -0.797    -0.000    -0.000    -0.000
```

At V11, atom 11 of the table, the tensor's principal values are -18.94, -18.95 and 37.89 V/Å². As 1 V/Å² is 10²⁰ V/m², Vzz = 3.789×10²¹ V/m², and η = |-1.894 − (-1.895)|/3.789 = 0.00. Its coupling is C_Q = eQVzz/h = 0.02418 × (-52) × (3.789) = -4.764 MHz. At Sn1 the Mössbauer line splits by (e|QVzz|/2)√(1 + η²/3) c/Eγ = (132×10⁻³¹ × 1.274×10²¹/2) × 1.000 × c/(23.87×10³) = 0.11 mm/s.

| Site | Atoms | Vzz (10²¹ V/m²) | η |
| --- | --- | --- | --- |
| V1 | 2 | +2.551 ± 0.003 | 0.00 ± <0.01 |
| V2 | 2 | +3.724 ± 0.219 | 0.00 ± <0.01 |
| V3 | 2 | +3.610 ± 0.030 | 0.00 ± <0.01 |
| V4 | 2 | +2.535 ± 0.132 | 0.00 ± <0.01 |
| V5 | 2 | +3.216 ± 0.012 | 0.00 ± <0.01 |
| V6 | 2 | +3.220 ± 0.037 | 0.00 ± <0.01 |
| V7 | 1 | +0.634 ± 0.060 | 0.00 ± <0.01 |
| V8 | 2 | +1.671 ± 0.075 | 0.00 ± <0.01 |
| V9 | 2 | +1.835 ± 0.127 | 0.00 ± <0.01 |
| V10 | 2 | +1.640 ± 0.047 | 0.00 ± <0.01 |
| V11 | 2 | +3.789 ± 0.106 | 0.00 ± <0.01 |
| V12 | 2 | +2.376 ± 0.005 | 0.00 ± <0.01 |
| V13 | 2 | +3.222 ± 0.022 | 0.00 ± <0.01 |
| V14 | 2 | +0.682 ± 0.055 | 0.00 ± <0.01 |
| Sn1 | 2 | -1.274 ± 0.123 | 0.00 ± <0.01 |
| Sn2 | 2 | -1.434 ± 0.114 | 0.00 ± <0.01 |
| Sn3 | 2 | -3.415 ± 0.038 | 0.00 ± <0.01 |
| Ac1 | 2 | -14.248 ± 1.599 | 0.00 ± <0.01 |
| Ac2 | 1 | -8.654 ± 1.091 | 0.00 ± <0.01 |

| Site | Nucleus | C_Q (MHz) | Lines with no applied or hyperfine field (MHz) |
| --- | --- | --- | --- |
| V1 | ⁵¹V | -3.21 ± <0.01 | 0.23, 0.46, 0.69 |
| V2 | ⁵¹V | -4.68 ± 0.28 | 0.33, 0.67, 1.00 |
| V3 | ⁵¹V | -4.54 ± 0.04 | 0.32, 0.65, 0.97 |
| V4 | ⁵¹V | -3.19 ± 0.17 | 0.23, 0.46, 0.68 |
| V5 | ⁵¹V | -4.04 ± 0.01 | 0.29, 0.58, 0.87 |
| V6 | ⁵¹V | -4.05 ± 0.05 | 0.29, 0.58, 0.87 |
| V7 | ⁵¹V | -0.797 ± 0.076 | 0.057, 0.114, 0.171 |
| V8 | ⁵¹V | -2.10 ± 0.09 | 0.15, 0.30, 0.45 |
| V9 | ⁵¹V | -2.31 ± 0.16 | 0.16, 0.33, 0.49 |
| V10 | ⁵¹V | -2.06 ± 0.06 | 0.15, 0.29, 0.44 |
| V11 | ⁵¹V | -4.76 ± 0.13 | 0.34, 0.68, 1.02 |
| V12 | ⁵¹V | -2.99 ± 0.01 | 0.21, 0.43, 0.64 |
| V13 | ⁵¹V | -4.05 ± 0.03 | 0.29, 0.58, 0.87 |
| V14 | ⁵¹V | -0.858 ± 0.070 | 0.061, 0.123, 0.184 |

| Site | Nucleus | Quadrupole splitting (mm/s) |
| --- | --- | --- |
| Sn1 | ¹¹⁹Sn | 0.11 ± 0.01 |
| Sn2 | ¹¹⁹Sn | 0.12 ± 0.01 |
| Sn3 | ¹¹⁹Sn | 0.28 ± <0.01 |

A contact field is the valence coupling A_tot and the core's A_1c together. The table's values are r²SCAN's, but for its last column. At V1 the field is (10.044 + (-6.057)) × 3.710 = 14.79 T. A negative field opposes the cell's net magnetic moment. Moments are those inside a sphere round each atom.

| Site | Moment (μB) | Valence part (T) | Core part (T) | Contact field (T) | Largest dipolar part (T) | Contact field in LAK (T) |
| --- | --- | --- | --- | --- | --- | --- |
| V1 | +1.406 | +37.26 | -22.47 | +14.79 ± 8.92 | -2.12 | +23.71 |
| V2 | -0.046 | -0.50 | +0.81 | +0.31 ± 0.47 | -0.25 | +0.78 |
| V3 | -0.042 | -0.26 | +0.75 | +0.49 ± 0.61 | -0.17 | +1.10 |
| V4 | +1.386 | +36.64 | -22.15 | +14.49 ± 8.77 | -2.16 | +23.27 |
| V5 | -1.122 | -28.48 | +18.04 | -10.45 ± 10.27 | -0.06 | -20.72 |
| V6 | -1.121 | -28.71 | +18.01 | -10.70 ± 10.23 | -0.01 | -20.92 |
| V7 | +0.529 | +17.89 | -8.27 | +9.62 ± 9.28 | -0.29 | +18.90 |
| V8 | +0.413 | +12.91 | -6.59 | +6.32 ± 4.22 | -1.14 | +10.54 |
| V9 | +0.456 | +13.47 | -7.29 | +6.18 ± 4.56 | -1.00 | +10.74 |
| V10 | +0.589 | +16.17 | -9.50 | +6.67 ± 4.65 | -0.79 | +11.32 |
| V11 | -0.022 | -0.05 | +0.42 | +0.36 ± 0.68 | -0.14 | +1.04 |
| V12 | +1.361 | +36.88 | -21.72 | +15.15 ± 8.90 | -2.23 | +24.05 |
| V13 | -1.161 | -29.28 | +18.68 | -10.60 ± 10.39 | -0.01 | -20.98 |
| V14 | +0.555 | +18.60 | -8.67 | +9.93 ± 9.48 | -0.31 | +19.41 |
| Sn1 | -0.031 | -12.99 | -0.17 | -13.16 ± 4.15 | +0.74 | -17.32 |
| Sn2 | -0.032 | -12.92 | -0.18 | -13.10 ± 4.13 | +0.79 | -17.23 |
| Sn3 | -0.027 | -11.22 | -0.16 | -11.37 ± 5.45 | +1.60 | -16.83 |
| Ac1 | -0.035 | -23.08 | -0.15 | -23.23 ± 5.57 | -2.96 | -28.80 |
| Ac2 | -0.017 | -9.42 | -0.26 | -9.68 ± 2.29 | -3.21 | -11.97 |

### V, a competing phase

Within 0.02 Å its space group is Im-3m, and its cell of 1 atom has these vectors in Å, which fix x, y and z: a₁ = (0.0000, 0.0000, 2.5730); a₂ = (2.1056, 1.2156, 0.8577); a₃ = (0.0000, 2.4313, -0.8577). Each atom's number in VASP's tables for this cell (a supercell has its own), its site and its fractional coordinates are:

```
  1 V1    0.50000 0.00000 0.00000
```

| Site | Atoms in the cell | Neighbours (within 1.2 times either atom's nearest, as they are or scaled by covalent radii, with no atom but hydrogen between; a cation among anions lists only those) |
| --- | --- | --- |
| V1 | 1 | 8 V at 2.57–2.58 Å; 6 V at 2.98 Å |

The main run is in r²SCAN, on a 19×19×19 mesh of k-points. Its settings, its last cycles and its gradients are:

```
ENCUT = 600
LASPH = True
EDIFF = 2e-07
ISMEAR = 0
SIGMA = 0.1
METAGGA = R2SCAN
LEFG = True

       N       E                     dE             d eps       ncg     rms          rms(c)
DAV:   5    -0.160944009927E+02   -0.37146E-05   -0.55697E-06 30868   0.441E-02    0.598E-03
DAV:   6    -0.160944034864E+02   -0.24937E-05   -0.15506E-06 29032   0.208E-02    0.710E-04
DAV:   7    -0.160944033020E+02    0.18434E-06   -0.13945E-08 11576   0.153E-03
   1 F= -.16094403E+02 E0= -.16090270E+02  d E =-.826715E-02

Electric field gradients (V/A^2)
---------------------------------------------------------------------
 ion       V_xx      V_yy      V_zz      V_xy      V_xz      V_yz
---------------------------------------------------------------------
   1      -0.275    -0.278     0.553    -0.004    -0.003     0.001
```

For an error bar it is repeated in LAK, on a 19×19×19 mesh of k-points. Its settings, its last cycles and its gradients are:

```
ENCUT = 600
LASPH = True
EDIFF = 2e-07
ISMEAR = 0
SIGMA = 0.1
METAGGA = LAK
LEFG = True

       N       E                     dE             d eps       ncg     rms          rms(c)
DAV:   5    -0.290904598418E+01   -0.94531E-05   -0.39509E-05 30626   0.244E-01    0.965E-03
DAV:   6    -0.290906341048E+01   -0.17426E-04   -0.27177E-06 29240   0.245E-02    0.146E-03
DAV:   7    -0.290906336536E+01    0.45117E-07   -0.38283E-08 12368   0.548E-03
   1 F= -.29090634E+01 E0= -.29045783E+01  d E =-.897006E-02

Electric field gradients (V/A^2)
---------------------------------------------------------------------
 ion       V_xx      V_yy      V_zz      V_xy      V_xz      V_yz
---------------------------------------------------------------------
   1      -0.405    -0.408     0.813    -0.004    -0.003     0.001
```

At V1, atom 1 of the table, the tensor's principal values are -0.27, -0.28 and 0.55 V/Å². As 1 V/Å² is 10²⁰ V/m², Vzz = 0.055×10²¹ V/m², and η = |-0.027 − (-0.028)|/0.055 = 0.02. Its coupling is C_Q = eQVzz/h = 0.02418 × (-52) × (0.055) = -0.070 MHz.

| Site | Atoms | Vzz (10²¹ V/m²) | η |
| --- | --- | --- | --- |
| V1 | 1 | +0.055 ± 0.026 | 0.02 ± <0.01 |

| Site | Nucleus | C_Q (MHz) | Lines with no applied or hyperfine field (MHz) |
| --- | --- | --- | --- |
| V1 | ⁵¹V | -0.070 ± 0.033 | 0.005, 0.010, 0.015 |

### Ac3Sn5, a competing phase

Within 0.02 Å its space group is Cmcm, and its cell of 16 atoms has these vectors in Å, which fix x, y and z: a₁ = (5.3650, -4.3114, 0.0000); a₂ = (5.3650, 4.3114, 0.0000); a₃ = (0.0000, 0.0000, 10.9418). Each atom's number in VASP's tables for this cell (a supercell has its own), its site and its fractional coordinates are:

```
  1 Sn1   0.46330 0.53670 0.75000
  2 Sn1   0.53671 0.46330 0.25000
  3 Sn2   0.17956 0.82044 0.55253
  4 Sn2   0.82044 0.17956 0.44747
  5 Sn2   0.17956 0.82044 0.94747
  6 Sn2   0.82044 0.17956 0.05253
  7 Sn3   0.41659 0.98769 0.75000
  8 Sn3   0.98769 0.41659 0.25000
  9 Sn3   0.58341 0.01231 0.25000
 10 Sn3   0.01231 0.58341 0.75000
 11 Ac1   0.85687 0.14313 0.75000
 12 Ac1   0.14313 0.85687 0.25000
 13 Ac2   0.70066 0.70065 0.00000
 14 Ac2   0.70066 0.70065 0.50000
 15 Ac2   0.29935 0.29935 0.00000
 16 Ac2   0.29935 0.29935 0.50000
```

| Site | Atoms in the cell | Neighbours (within 1.2 times either atom's nearest, as they are or scaled by covalent radii, with no atom but hydrogen between; a cation among anions lists only those) |
| --- | --- | --- |
| Sn1 | 2 | 4 Sn at 3.05–3.26 Å; 5 Ac at 3.39–3.50 Å |
| Sn2 | 4 | 4 Sn at 3.08–3.30 Å; 6 Ac at 3.33–3.61 Å |
| Sn3 | 4 | 3 Sn at 3.05–3.08 Å; 6 Ac at 3.42–3.77 Å |
| Ac1 | 2 | 9 Sn at 3.33–3.77 Å; 8 Ac at 4.40–4.65 Å |
| Ac2 | 4 | 10 Sn at 3.46–3.68 Å; 7 Ac at 4.31–4.65 Å |

The main run is in r²SCAN, on a 6×6×4 mesh of k-points. Its settings, its last cycles and its gradients are:

```
ENCUT = 600
LASPH = True
EDIFF = 3.2e-06
ISMEAR = 0
SIGMA = 0.1
METAGGA = R2SCAN
LEFG = True

       N       E                     dE             d eps       ncg     rms          rms(c)
DAV:  10    -0.671054046773E+03    0.11598E-04   -0.39166E-05 10816   0.457E-02    0.378E-03
DAV:  11    -0.671054051824E+03   -0.50512E-05   -0.81916E-06  7752   0.582E-02    0.252E-03
DAV:  12    -0.671054051681E+03    0.14354E-06   -0.35959E-06  7064   0.366E-02
   1 F= -.67105405E+03 E0= -.67102656E+03  d E =-.549816E-01

Electric field gradients (V/A^2)
---------------------------------------------------------------------
 ion       V_xx      V_yy      V_zz      V_xy      V_xz      V_yz
---------------------------------------------------------------------
   1      43.068   102.854  -145.922    -0.000    -0.000     0.000
   2      43.068   102.854  -145.922     0.000    -0.000     0.000
   3      -6.567     9.742    -3.175    -0.000    -0.000  -152.690
   4      -6.567     9.742    -3.175    -0.000    -0.000  -152.690
   5      -6.567     9.742    -3.175    -0.000     0.000   152.690
   6      -6.567     9.742    -3.175     0.000    -0.000   152.690
   7      55.954   -54.892    -1.062    55.842     0.000    -0.000
   8      55.954   -54.892    -1.062   -55.842     0.000    -0.000
   9      55.954   -54.892    -1.062    55.842    -0.000     0.000
  10      55.954   -54.892    -1.062   -55.842    -0.000     0.000
  11      25.393    15.029   -40.422    -0.000     0.000    -0.000
  12      25.393    15.029   -40.422    -0.000     0.000    -0.000
  13     -16.363    -8.260    24.623    -0.000     0.000   -25.984
  14     -16.363    -8.260    24.623    -0.000    -0.000    25.984
  15     -16.363    -8.260    24.623    -0.000    -0.000   -25.984
  16     -16.363    -8.260    24.623    -0.000     0.000    25.984
```

For an error bar it is repeated in LAK, on a 6×6×4 mesh of k-points. Its settings, its last cycles and its gradients are:

```
ENCUT = 600
LASPH = True
EDIFF = 3.2e-06
ISMEAR = 0
SIGMA = 0.1
METAGGA = LAK
LEFG = True

       N       E                     dE             d eps       ncg     rms          rms(c)
DAV:  12     0.594061559653E+03   -0.10844E-04   -0.40712E-06  6776   0.632E-02    0.237E-03
DAV:  13     0.594061553882E+03   -0.57706E-05   -0.34610E-06  6480   0.395E-02    0.135E-03
DAV:  14     0.594061551559E+03   -0.23229E-05   -0.29447E-06  6336   0.550E-02
   1 F= 0.59406155E+03 E0= 0.59408761E+03  d E =-.521214E-01

Electric field gradients (V/A^2)
---------------------------------------------------------------------
 ion       V_xx      V_yy      V_zz      V_xy      V_xz      V_yz
---------------------------------------------------------------------
   1      27.961    95.383  -123.344    -0.000    -0.000     0.000
   2      27.961    95.383  -123.344     0.000    -0.000     0.000
   3      -6.137     8.381    -2.245    -0.000    -0.000  -135.513
   4      -6.137     8.381    -2.245    -0.000    -0.000  -135.513
   5      -6.137     8.381    -2.245    -0.000    -0.000   135.513
   6      -6.137     8.381    -2.245     0.000    -0.000   135.513
   7      50.470   -49.157    -1.313    45.746     0.000    -0.000
   8      50.470   -49.157    -1.313   -45.746     0.000    -0.000
   9      50.470   -49.157    -1.313    45.746    -0.000     0.000
  10      50.470   -49.157    -1.313   -45.746    -0.000     0.000
  11      31.446     9.511   -40.957    -0.000     0.000    -0.000
  12      31.446     9.511   -40.957    -0.000     0.000    -0.000
  13     -17.259   -12.930    30.190     0.000     0.000   -20.935
  14     -17.259   -12.930    30.190    -0.000    -0.000    20.935
  15     -17.259   -12.930    30.190    -0.000    -0.000   -20.935
  16     -17.259   -12.930    30.190    -0.000     0.000    20.935
```

At Sn2, atom 3 of the table, the tensor's principal values are -6.57, -149.54 and 156.11 V/Å². As 1 V/Å² is 10²⁰ V/m², Vzz = 15.611×10²¹ V/m², and η = |-0.657 − (-14.954)|/15.611 = 0.92. At Sn1 the Mössbauer line splits by (e|QVzz|/2)√(1 + η²/3) c/Eγ = (132×10⁻³¹ × 14.592×10²¹/2) × 1.028 × c/(23.87×10³) = 1.24 mm/s.

| Site | Atoms | Vzz (10²¹ V/m²) | η |
| --- | --- | --- | --- |
| Sn1 | 2 | -14.592 ± 2.258 | 0.41 ± 0.14 |
| Sn2 | 4 | +15.611 ± 1.742 | 0.92 ± <0.01 |
| Sn3 | 4 | +7.921 ± 1.092 | 0.97 ± 0.01 |
| Ac1 | 2 | -4.042 ± 0.054 | 0.26 ± 0.28 |
| Ac2 | 4 | +3.893 ± 0.025 | 0.16 ± 0.05 |

| Site | Nucleus | Quadrupole splitting (mm/s) |
| --- | --- | --- |
| Sn1 | ¹¹⁹Sn | 1.24 ± 0.17 |
| Sn2 | ¹¹⁹Sn | 1.46 ± 0.16 |
| Sn3 | ¹¹⁹Sn | 0.75 ± 0.11 |

### V7Sn, a competing phase

Within 0.02 Å its space group is Pmma, and its cell of 16 atoms has these vectors in Å, which fix x, y and z: a₁ = (4.3542, 0.0000, 0.0000); a₂ = (0.0000, 6.0212, 0.0000); a₃ = (0.0000, 0.0000, 8.6286). Each atom's number in VASP's tables for this cell (a supercell has its own), its site and its fractional coordinates are:

```
  1 V1    0.25000 0.50000 0.37294
  2 V1    0.75000 0.50000 0.62706
  3 V2    0.75000 0.71892 0.37142
  4 V2    0.75000 0.28108 0.37142
  5 V2    0.25000 0.71892 0.62858
  6 V2    0.25000 0.28108 0.62858
  7 V3    0.25000 0.50000 0.87616
  8 V4    0.75000 0.00000 0.12453
  9 V3    0.75000 0.50000 0.12384
 10 V5    0.75000 0.74330 0.89592
 11 V5    0.75000 0.25670 0.89592
 12 V5    0.25000 0.74330 0.10408
 13 V5    0.25000 0.25670 0.10408
 14 V4    0.25000 0.00000 0.87547
 15 Sn1   0.75000 0.00000 0.64040
 16 Sn1   0.25000 0.00000 0.35960
```

| Site | Atoms in the cell | Neighbours (within 1.2 times either atom's nearest, as they are or scaled by covalent radii, with no atom but hydrogen between; a cation among anions lists only those) |
| --- | --- | --- |
| V1 | 2 | 8 V at 2.55–2.74 Å; 2 Sn at 3.01 Å |
| V2 | 4 | 6 V at 2.51–2.72 Å; 3 Sn at 2.76–2.87 Å |
| V3 | 2 | 8 V at 2.45–2.63 Å |
| V4 | 2 | 8 V at 2.51–2.72 Å; 2 Sn at 2.98 Å |
| V5 | 4 | 10 V at 2.45–2.93 Å; 1 Sn at 2.69 Å |
| Sn1 | 2 | 12 V at 2.69–3.01 Å |

The main run is in r²SCAN, on a 10×7×5 mesh of k-points. Its settings, its last cycles and its gradients are:

```
ENCUT = 600
LASPH = True
EDIFF = 3.2e-06
ISMEAR = 0
SIGMA = 0.1
METAGGA = R2SCAN
LEFG = True

       N       E                     dE             d eps       ncg     rms          rms(c)
DAV:  19    -0.275864898630E+03   -0.63257E-05   -0.65226E-05 14560   0.525E-02    0.304E-04
DAV:  20    -0.275864902849E+03   -0.42197E-05   -0.40939E-05 14080   0.433E-02    0.357E-04
DAV:  21    -0.275864905439E+03   -0.25894E-05   -0.25755E-05 13872   0.382E-02
   1 F= -.27586491E+03 E0= -.27582987E+03  d E =-.700765E-01

Electric field gradients (V/A^2)
---------------------------------------------------------------------
 ion       V_xx      V_yy      V_zz      V_xy      V_xz      V_yz
---------------------------------------------------------------------
   1     -46.852    72.251   -25.399     0.000    -0.000    -0.000
   2     -46.852    72.251   -25.399    -0.000     0.000     0.000
   3       5.935    -5.283    -0.652    -0.000     0.000    23.451
   4       5.935    -5.283    -0.652    -0.000     0.000   -23.451
   5       5.935    -5.283    -0.652    -0.000    -0.000   -23.451
   6       5.935    -5.283    -0.652    -0.000    -0.000    23.451
   7       3.264    -4.737     1.472     0.000    -0.000     0.000
   8       9.691   -33.281    23.590    -0.000    -0.000    -0.000
   9       3.264    -4.737     1.472    -0.000    -0.000    -0.000
  10     -18.584     0.739    17.845    -0.000    -0.000    -8.583
  11     -18.584     0.739    17.845     0.000    -0.000     8.583
  12     -18.584     0.739    17.845     0.000     0.000     8.583
  13     -18.584     0.739    17.845    -0.000     0.000    -8.583
  14       9.691   -33.281    23.590     0.000    -0.000     0.000
  15     -18.405    -9.942    28.346    -0.000     0.000     0.000
  16     -18.405    -9.942    28.346    -0.000     0.000     0.000
```

For an error bar it is repeated in LAK, on a 10×7×5 mesh of k-points. Its settings, its last cycles and its gradients are:

```
ENCUT = 600
LASPH = True
EDIFF = 3.2e-06
ISMEAR = 0
SIGMA = 0.1
METAGGA = LAK
LEFG = True

       N       E                     dE             d eps       ncg     rms          rms(c)
DAV:  19     0.143027591892E+02   -0.28147E-05   -0.68657E-05 15312   0.565E-02    0.122E-03
DAV:  20     0.143027484202E+02   -0.10769E-04   -0.41940E-05 14424   0.493E-02    0.486E-04
DAV:  21     0.143027457234E+02   -0.26968E-05   -0.25681E-05 13944   0.410E-02
   1 F= 0.14302746E+02 E0= 0.14335991E+02  d E =-.664902E-01

Electric field gradients (V/A^2)
---------------------------------------------------------------------
 ion       V_xx      V_yy      V_zz      V_xy      V_xz      V_yz
---------------------------------------------------------------------
   1     -47.537    74.855   -27.318    -0.000    -0.000    -0.000
   2     -47.537    74.855   -27.318    -0.000     0.000     0.000
   3       6.206    -5.119    -1.088     0.000     0.000    25.032
   4       6.206    -5.119    -1.088    -0.000     0.000   -25.032
   5       6.206    -5.119    -1.088    -0.000    -0.000   -25.032
   6       6.206    -5.119    -1.088    -0.000    -0.000    25.032
   7       3.423    -5.487     2.063    -0.000    -0.000    -0.000
   8      11.764   -36.652    24.888     0.000     0.000    -0.000
   9       3.423    -5.487     2.063    -0.000    -0.000    -0.000
  10     -18.326    -0.218    18.544    -0.000    -0.000    -9.502
  11     -18.326    -0.218    18.544     0.000     0.000     9.502
  12     -18.326    -0.218    18.544     0.000     0.000     9.502
  13     -18.326    -0.218    18.544    -0.000     0.000    -9.502
  14      11.764   -36.652    24.888    -0.000    -0.000    -0.000
  15     -17.116   -10.697    27.813    -0.000     0.000     0.000
  16     -17.116   -10.697    27.813    -0.000     0.000     0.000
```

At V1, atom 1 of the table, the tensor's principal values are -25.40, -46.85 and 72.25 V/Å². As 1 V/Å² is 10²⁰ V/m², Vzz = 7.225×10²¹ V/m², and η = |-2.540 − (-4.685)|/7.225 = 0.30. Its coupling is C_Q = eQVzz/h = 0.02418 × (-52) × (7.225) = -9.085 MHz. At Sn1 the Mössbauer line splits by (e|QVzz|/2)√(1 + η²/3) c/Eγ = (132×10⁻³¹ × 2.835×10²¹/2) × 1.015 × c/(23.87×10³) = 0.24 mm/s.

| Site | Atoms | Vzz (10²¹ V/m²) | η |
| --- | --- | --- | --- |
| V1 | 2 | +7.225 ± 0.260 | 0.30 ± 0.03 |
| V2 | 4 | -2.653 ± 0.168 | 0.55 ± 0.01 |
| V3 | 2 | -0.474 ± 0.075 | 0.38 ± 0.13 |
| V4 | 2 | -3.328 ± 0.337 | 0.42 ± 0.06 |
| V5 | 4 | +2.141 ± 0.111 | 0.74 ± 0.11 |
| Sn1 | 2 | +2.835 ± 0.053 | 0.30 ± 0.07 |

| Site | Nucleus | C_Q (MHz) | Lines with no applied or hyperfine field (MHz) |
| --- | --- | --- | --- |
| V1 | ⁵¹V | -9.08 ± 0.33 | 0.83, 1.25, 1.93 |
| V2 | ⁵¹V | +3.34 ± 0.21 | 0.42, 0.44, 0.69 |
| V3 | ⁵¹V | +0.596 ± 0.094 | 0.060, 0.080, 0.126 |
| V4 | ⁵¹V | +4.18 ± 0.42 | 0.45, 0.56, 0.88 |
| V5 | ⁵¹V | -2.69 ± 0.14 | 0.41, 0.35, 0.54 |

| Site | Nucleus | Quadrupole splitting (mm/s) |
| --- | --- | --- |
| Sn1 | ¹¹⁹Sn | 0.24 ± 0.01 |

### Mössbauer parameters from our DFT code

A Mössbauer spectrum senses three things at a nucleus. The electrons' density there moves the centre of the lines, which is the isomer shift. An electric field gradient splits them through the nucleus's quadrupole moment, and a magnetic field splits them through its magnetic moment.

The VASP runs don't give the electrons' total density at a nucleus, so a second plane-wave program, our DFT code, was given the same cell and atomic positions for F1-1, F1-2, Ac3Sn5 and V7Sn. It was set to use r²SCAN and HSE06, a cutoff of 500 eV, Gaussian smearing and no spin–orbit coupling, with the atoms held still. Its PAW datasets are its own defaults, not VASP's. It was given no Hubbard U. Spins in F1-1 and F1-2 were collinear and started from the same moments as in VASP's runs for the field gradients. HSE06 wasn't run for F1-2, Ac3Sn5 and V7Sn, as this study leaves it out for a phase that is taken as a metal and has more than 12 atoms in its cell.

Our DFT code returns values at every nucleus. Those at Sn, which this study treats as a Mössbauer element, are listed below, rounded and with the atoms numbered as in VASP's tables. The column 'density' is the electrons' density at the nucleus in e/Å³. The column 'spin' is the density of spin-up minus spin-down electrons there, inner shells included, in the same unit, and 'moment' is the atom's spin moment in μB. The last six columns are the Cartesian components of the electric field gradient in 10²¹ V/m².

```
F1-1, r²SCAN, 8×8×3 k-points, smearing of 0.1 eV
warnings on these values: cutoff_below_recommended, gradients_without_spin_orbit, stability_check_not_made
atom site       density      spin  moment       xx       yy       zz       xy       xz       yz
  10 Sn1    1235562.793   -1.2638  -0.027    1.633    1.633   -3.266    0.000    0.000    0.000
  11 Sn1    1235562.793   -1.2638  -0.027    1.633    1.633   -3.266    0.000    0.000    0.000

F1-1, HSE06, 6×6×2 k-points, smearing of 0.1 eV
warnings on these values: cutoff_below_recommended, gradients_without_spin_orbit, unseeded_exchange_loop, seeded_moment_not_kept, filled_band_counts_differ_across_k_points, stability_check_not_made
atom site       density      spin  moment       xx       yy       zz       xy       xz       yz
  10 Sn1    1234454.666    1.9960   0.007    1.329    1.329   -2.658    0.000    0.000    0.000
  11 Sn1    1234454.666    1.9960   0.007    1.329    1.329   -2.658    0.000    0.000    0.000
```

```
F1-2, r²SCAN, 8×8×1 k-points, smearing of 0.1 eV
warnings on these values: cutoff_below_recommended, gradients_without_spin_orbit, stability_check_not_made
atom site       density      spin  moment       xx       yy       zz       xy       xz       yz
  28 Sn1    1235562.402   -1.4450  -0.031    0.577    0.577   -1.154    0.000    0.000    0.000
  29 Sn2    1235562.473   -1.4455  -0.031    0.678    0.678   -1.356    0.000    0.000    0.000
  30 Sn3    1235562.717   -1.2147  -0.027    1.698    1.698   -3.395    0.000    0.000    0.000
  31 Sn3    1235562.717   -1.2147  -0.027    1.698    1.698   -3.395    0.000    0.000    0.000
  32 Sn2    1235562.473   -1.4455  -0.031    0.678    0.678   -1.356    0.000    0.000    0.000
  33 Sn1    1235562.402   -1.4450  -0.031    0.577    0.577   -1.154    0.000    0.000    0.000
```

```
Ac3Sn5, r²SCAN, 5×5×3 k-points, smearing of 0.1 eV
warnings on these values: cutoff_below_recommended, gradients_without_spin_orbit
atom site       density       xx       yy       zz       xy       xz       yz
   1 Sn1    1235594.666    4.169   10.865  -15.034    0.000    0.000    0.000
   2 Sn1    1235594.666    4.169   10.865  -15.034    0.000    0.000    0.000
   3 Sn2    1235593.997   -0.602    0.841   -0.239    0.000    0.000  -15.638
   4 Sn2    1235593.997   -0.602    0.841   -0.239    0.000    0.000  -15.638
   5 Sn2    1235593.997   -0.602    0.841   -0.239    0.000    0.000   15.638
   6 Sn2    1235593.997   -0.602    0.841   -0.239    0.000    0.000   15.638
   7 Sn3    1235588.871    5.985   -5.922   -0.063    5.872    0.000    0.000
   8 Sn3    1235588.871    5.985   -5.922   -0.063   -5.872    0.000    0.000
   9 Sn3    1235588.871    5.985   -5.922   -0.063    5.872    0.000    0.000
  10 Sn3    1235588.871    5.985   -5.922   -0.063   -5.872    0.000    0.000
```

```
V7Sn, r²SCAN, 7×5×4 k-points, smearing of 0.1 eV
warnings on these values: gradients_without_spin_orbit
atom site       density       xx       yy       zz       xy       xz       yz
  15 Sn1    1235542.927   -1.884   -1.246    3.131    0.000    0.000    0.000
  16 Sn1    1235542.927   -1.884   -1.246    3.131    0.000    0.000    0.000
```

The warning gradients_without_spin_orbit means that spin–orbit coupling, which was left out, can change the field gradients at and near heavy atoms. The warning filled_band_counts_differ_across_k_points means that more bands are filled at some k-points than at others, as in a metal. The warning stability_check_not_made means that the run didn't test whether a lower electronic state lies close to the one that it found.

Where a site has several atoms, its value is their mean. Where r²SCAN gives a and HSE06 gives b, the result is (a + b)/2 ± |a − b|/2. That ± shows how much the choice of functional matters, together with the k-mesh where the two runs' meshes differ. It leaves out any error that both runs share, such as from the structure or from the atoms' vibrations. A value that rests on one functional names it and has no ±, which doesn't make it more certain.

The isomer shift between two sites of one isotope is δ = α Δρ, where Δρ is the difference between the electrons' densities at their nuclei. The factor α depends on how the nucleus's size changes when it is excited, and can have either sign. These runs don't give α, so no shift is stated in mm/s, and whether a spectrometer would resolve two sites is left open. The ratios between one element's differences in density are still those between its differences in isomer shift. A measured line also moves with the atoms' vibrations (the second-order Doppler shift), which isn't included.

Nearly all of the density at a nucleus comes from the innermost shells, which bonding hardly changes, and its total depends on the functional. So a difference is only taken within one functional, from a calculated site that serves as the element's zero. The zero for Sn is Sn1 of F1-1. There r²SCAN's total minus HSE06's is 1235562.793 − 1234454.666 = +1108.127 e/Å³.

| Phase | Site | Atoms | r²SCAN | HSE06 | Density difference Δρ (e/Å³) |
| --- | --- | --- | --- | --- | --- |
| F1-1 | Sn1 | 2 | 1235562.793 − 1235562.793 = +0.000 | 1234454.666 − 1234454.666 = +0.000 | 0 (by definition) |
| F1-2 | Sn1 | 2 | 1235562.402 − 1235562.793 = -0.391 | none | -0.39 (r²SCAN) |
| F1-2 | Sn2 | 2 | 1235562.473 − 1235562.793 = -0.320 | none | -0.32 (r²SCAN) |
| F1-2 | Sn3 | 2 | 1235562.717 − 1235562.793 = -0.076 | none | -0.08 (r²SCAN) |
| Ac3Sn5 | Sn1 | 2 | 1235594.666 − 1235562.793 = +31.873 | none | +31.87 (r²SCAN) |
| Ac3Sn5 | Sn2 | 4 | 1235593.997 − 1235562.793 = +31.204 | none | +31.20 (r²SCAN) |
| Ac3Sn5 | Sn3 | 4 | 1235588.871 − 1235562.793 = +26.078 | none | +26.08 (r²SCAN) |
| V7Sn | Sn1 | 2 | 1235542.927 − 1235562.793 = -19.866 | none | -19.87 (r²SCAN) |

Between F1-1 and a competing phase, the two sites of Sn in the table that an isomer shift would separate least are Sn1 of F1-1 and Sn1 of V7Sn. Their difference is 1235562.793 − 1235542.927 = +19.866 e/Å³ in r²SCAN. Among the sites of Sn in F1-2, Sn1 and Sn3 lie farthest apart in density, and so in isomer shift. Their difference is 1235562.402 − 1235562.717 = -0.315 e/Å³ in r²SCAN. Between F1-2 and a competing phase, the two sites of Sn in the table that an isomer shift would separate least are Sn1 of F1-2 and Sn1 of V7Sn. Their difference is 1235562.402 − 1235542.927 = +19.475 e/Å³ in r²SCAN.

The field gradient sets the quadrupole splitting, and our DFT code's is a second program's value to set beside VASP's. Each atom's tensor above is diagonalised by itself, and the site's eigenvalues are named so that |Vzz| ≥ |Vyy| ≥ |Vxx|. The asymmetry is η = (Vxx − Vyy)/Vzz. The eigenvalues are in 10²¹ V/m².

| Phase | Site | Functional | Vxx | Vyy | Vzz | η |
| --- | --- | --- | --- | --- | --- | --- |
| F1-1 | Sn1 | r²SCAN | +1.633 | +1.633 | -3.266 | (1.633 − 1.633)/(-3.266) = 0.000 |
| F1-1 | Sn1 | HSE06 | +1.329 | +1.329 | -2.658 | (1.329 − 1.329)/(-2.658) = 0.000 |
| F1-2 | Sn1 | r²SCAN | +0.577 | +0.577 | -1.154 | (0.577 − 0.577)/(-1.154) = 0.000 |
| F1-2 | Sn2 | r²SCAN | +0.678 | +0.678 | -1.356 | (0.678 − 0.678)/(-1.356) = 0.000 |
| F1-2 | Sn3 | r²SCAN | +1.698 | +1.698 | -3.395 | (1.698 − 1.698)/(-3.395) = 0.000 |
| Ac3Sn5 | Sn1 | r²SCAN | +4.169 | +10.865 | -15.034 | (4.169 − 10.865)/(-15.034) = 0.445 |
| Ac3Sn5 | Sn2 | r²SCAN | -0.602 | -15.346 | +15.948 | (-0.602 − (-15.346))/15.948 = 0.925 |
| Ac3Sn5 | Sn3 | r²SCAN | -0.063 | -8.331 | +8.394 | (-0.063 − (-8.331))/8.394 = 0.985 |
| V7Sn | Sn1 | r²SCAN | -1.246 | -1.884 | +3.131 | (-1.246 − (-1.884))/3.131 = 0.204 |

Taken together, the runs give these gradients.

| Phase | Site | Atoms | Vzz (10²¹ V/m²) | η |
| --- | --- | --- | --- | --- |
| F1-1 | Sn1 | 2 | -2.96 ± 0.30 | 0.00 ± <0.01 |
| F1-2 | Sn1 | 2 | -1.15 (r²SCAN) | 0.00 (r²SCAN) |
| F1-2 | Sn2 | 2 | -1.36 (r²SCAN) | 0.00 (r²SCAN) |
| F1-2 | Sn3 | 2 | -3.40 (r²SCAN) | 0.00 (r²SCAN) |
| Ac3Sn5 | Sn1 | 2 | -15.03 (r²SCAN) | 0.45 (r²SCAN) |
| Ac3Sn5 | Sn2 | 4 | +15.95 (r²SCAN) | 0.93 (r²SCAN) |
| Ac3Sn5 | Sn3 | 4 | +8.39 (r²SCAN) | 0.98 (r²SCAN) |
| V7Sn | Sn1 | 2 | +3.13 (r²SCAN) | 0.20 (r²SCAN) |

A spin density s at the nucleus makes the Fermi contact field B = (2/3) μ₀ μB s, which splits the lines magnetically while the spins are ordered. With SciPy's physical constants, 1 e/Å³ gives (2/3) × 1.25664×10⁻⁶ T m/A × 9.27401×10⁻²⁴ A m² × 10³⁰ m⁻³ = 7.769 T. No site here shows a moment of at least 0.5 μB on each atom in every run to give its field a direction, so only the size of s is used, and the field is written with no sign.

| Phase | Site | Atoms | Cell's starting spins | r²SCAN | HSE06 | Contact field (T) |
| --- | --- | --- | --- | --- | --- | --- |
| F1-1 | Sn1 | 2 | opposed | 7.769 × 1.2638 = 9.82 | 7.769 × 1.9960 = 15.51 | 12.7 ± 2.8 |
| F1-2 | Sn1 | 2 | opposed | 7.769 × 1.4450 = 11.23 | none | 11.2 (r²SCAN) |
| F1-2 | Sn2 | 2 | opposed | 7.769 × 1.4455 = 11.23 | none | 11.2 (r²SCAN) |
| F1-2 | Sn3 | 2 | opposed | 7.769 × 1.2147 = 9.44 | none | 9.4 (r²SCAN) |

This is only the contact part of the hyperfine field. A measured splitting also holds the orbital and dipolar parts, which aren't included here. There is no row for Ac3Sn5 and V7Sn, which ran without spin.

### Pictures

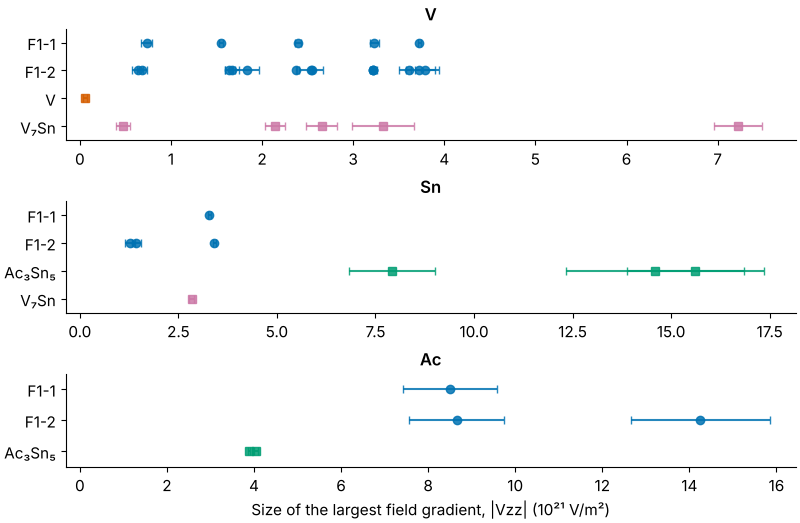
The size of the largest principal field gradient, |Vzz|, at each site of AcV9Sn2 (F1), as circles, and of its competing phases, as squares, in VASP's r²SCAN. A bar is the change to LAK. Each element has its own scale.

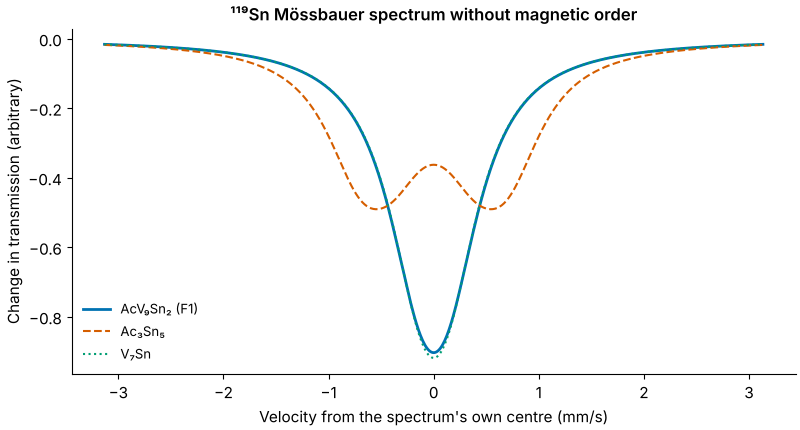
The ¹¹⁹Sn Mössbauer spectrum of a powder with no static magnetic field, from VASP's gradients in r²SCAN. Lines are drawn 0.8 mm/s wide. Isomer shifts aren't drawn, so every site is centred on zero.

Each is the whole time from the start to the converged result. Like runs can differ several times over from one machine to another.

```
Our DFT code, r²SCAN, densities at the nuclei, AcV9Sn2 (F1-1), 12 atoms, 500 eV, 8×8×3 k-points: 0.65 min on 16 virtual CPU cores (Intel(R) Xeon(R) Processor @ 2.30GHz)
Our DFT code, HSE06, densities at the nuclei, AcV9Sn2 (F1-1), 12 atoms, 500 eV, 6×6×2 k-points: 63.6 min on 16 virtual CPU cores (Intel(R) Xeon(R) Processor @ 2.50GHz)
Our DFT code, r²SCAN, densities at the nuclei, AcV9Sn2 (F1-2), 36 atoms, 500 eV, 8×8×1 k-points: 4.8 min on 16 virtual CPU cores (Intel(R) Xeon(R) Processor @ 2.50GHz)
Our DFT code, r²SCAN, densities at the nuclei, Ac3Sn5, 16 atoms, 500 eV, 5×5×3 k-points: 0.32 min on 16 virtual CPU cores (Intel(R) Xeon(R) Processor @ 2.30GHz)
Our DFT code, r²SCAN, densities at the nuclei, V7Sn, 16 atoms, 500 eV, 7×5×4 k-points: 0.18 min on 16 virtual CPU cores (Intel(R) Xeon(R) Processor @ 2.30GHz)
```

Further known sources of error: the PAW files or their frozen cores.

## Core-level photoemission of AcV9Sn2, polymorph F1

A core electron's binding energy is the cost of taking it out, and has two parts. The first is the depth of its level in the ground state, which follows the electrostatic potential at the atom. The second is the energy that the other electrons gain as they screen the hole. The second's change between crystals can outweigh the first's, so both are calculated. What the hole adds to the depth is E(hole) − E(ground) + the level in that supercell + the images' correction, or in a metal less the Fermi level in place of that correction. Softer PAW files move the zero of all levels, so a supercell's level differs from that in the crystal's own cell.

The depths come from the crystal's own cell, in r²SCAN at a cutoff of 500 eV, on the structure that r²SCAN+rVV10 relaxed. They are repeated in LAK, a meta-GGA of another design, for an error bar. A level includes exchange and correlation, and feels the potential over its own shell, so its shifts differ from shell to shell, and from those of the electrostatic potential at the core. The holes are made one at a time in supercells, in the same functional at 450 eV with the atoms held, and with softer PAW files for the atoms that only screen. They are made on sites that are picked to differ in depth and in neighbours, and each other site takes the screening of the one that is most like it in both.

Every energy with a hole holds a constant of that atom's PAW file, so the sums below aren't binding energies, and only their differences between crystals or sites have meaning. Each crystal's energies are counted from its own valence top, or from its Fermi level if it has no gap. A spectrometer counts from the Fermi level, whose place in a gap depends on the sample, so a measurement would shift all of one insulator's lines together, and their spacings are the safer test. Spin–orbit partners, multiplets and satellites aren't calculated.

Orderings of polymorph F1: F1-1, P-3m1, 12 atoms, standing for orderings with 86% of the polymorph's weight at 300 K; F1-2, P-3m1, 36 atoms, standing for orderings with 14% of the polymorph's weight at 300 K. Taken as metals: AcV9Sn2, V, Ac3Sn5, V7Sn.

Spins in F1-1 are collinear and opposed, as relaxed, which need not be the lowest order; in F1-2 are collinear and opposed, as relaxed, which need not be the lowest order, though one or more runs here ended with 7.3 and 8.8 μB in the cell, where the relaxation had 8.2. No phase here has a Hubbard U.

For reference, V, Ac3Sn5 and V7Sn are relaxed in the same way and put through the same calculation. They made up the lowest mixture of competing phases at 0 K in the learned potential of the structure search. DFT may favour another mixture, so a sample that split could hold other phases, with other spectra.

### AcV9Sn2, polymorph F1, ordering F1-1

Within 0.02 Å its space group is P-3m1, and its cell of 12 atoms has these vectors in Å, which fix x, y and z: a₁ = (4.3729, 0.0000, 0.0000); a₂ = (-2.1864, 3.7870, 0.0000); a₃ = (0.0000, 0.0000, 13.0833). Each atom's number in VASP's tables for this cell (a supercell has its own), its site and its fractional coordinates are:

(This output is printed above, under “Field gradients and hyperfine fields at the nuclei of AcV9Sn2, polymorph F1”.)

(This table is printed above, under “Field gradients and hyperfine fields at the nuclei of AcV9Sn2, polymorph F1”.)

The ground state in r²SCAN, on a 9×9×3 mesh, where the Fermi level is at 8.2013 eV. Its core levels, by atom, are:

```
       N       E                     dE             d eps       ncg     rms          rms(c)
DAV:  40    -0.264908272232E+03   -0.18549E-05   -0.18828E-05 10040   0.416E-02
   1 F= -.26490827E+03 E0= -.26489011E+03  d E =-.363181E-01  mag=     2.7062

the core state eigenenergies are
   1-  1s  -5397.8993  2s   -603.4133  2p   -504.6222
   2-  1s  -5397.8405  2s   -603.5219  2p   -504.7175
   3-  1s  -5397.7666  2s   -603.4171  2p   -504.6168
   4-  1s  -5397.7666  2s   -603.4171  2p   -504.6168
   5-  1s  -5397.8405  2s   -603.5219  2p   -504.7175
   6-  1s  -5397.8993  2s   -603.4133  2p   -504.6222
   7-  1s  -5397.7570  2s   -603.4349  2p   -504.6321
   8-  1s  -5398.1309  2s   -603.6715  2p   -504.8804
   9-  1s  -5398.1309  2s   -603.6715  2p   -504.8804
  10-  1s -29112.3023  2s  -4409.0615  2p  -3962.8689  3s   -851.2423  3p   -704.2185
       3d   -477.9566  4s   -128.4030  4p    -83.4747
  11-  1s -29112.3023  2s  -4409.0615  2p  -3962.8689  3s   -851.2423  3p   -704.2185
       3d   -477.9566  4s   -128.4030  4p    -83.4747
  12-  1s-107298.7034  2s -19846.9887  2p -16668.0568  3s  -4963.7852  3p  -4071.7328
       3d  -3262.1460  4s  -1238.3503  4p   -945.3985  4d   -637.5419  4f   -306.7834
       5s   -259.7556  5p   -171.0472  5d    -74.0573
```

The ground state in LAK, on a 9×9×3 mesh, where the Fermi level is at 8.5291 eV. Its core levels, by atom, are:

```
       N       E                     dE             d eps       ncg     rms          rms(c)
DAV:  42     0.816525977078E+02    0.21113E-06   -0.16483E-05  9968   0.414E-02
   1 F= 0.81652598E+02 E0= 0.81669240E+02  d E =-.332845E-01  mag=     3.1891

the core state eigenenergies are
   1-  1s  -5406.4615  2s   -607.3368  2p   -508.9625
   2-  1s  -5406.3441  2s   -607.3736  2p   -508.9897
   3-  1s  -5406.4331  2s   -607.4435  2p   -509.0643
   4-  1s  -5406.4331  2s   -607.4435  2p   -509.0643
   5-  1s  -5406.3441  2s   -607.3736  2p   -508.9897
   6-  1s  -5406.4615  2s   -607.3368  2p   -508.9625
   7-  1s  -5406.3411  2s   -607.3789  2p   -508.9968
   8-  1s  -5406.7485  2s   -607.6514  2p   -509.2787
   9-  1s  -5406.7485  2s   -607.6514  2p   -509.2787
  10-  1s -29133.9200  2s  -4420.8305  2p  -3975.6691  3s   -855.5768  3p   -708.6387
       3d   -482.8570  4s   -130.2109  4p    -85.1836
  11-  1s -29133.9200  2s  -4420.8305  2p  -3975.6691  3s   -855.5768  3p   -708.6387
       3d   -482.8570  4s   -130.2109  4p    -85.1836
  12-  1s-107334.6319  2s -19872.5993  2p -16696.5170  3s  -4976.2094  3p  -4084.9063
       3d  -3276.7444  4s  -1244.5784  4p   -951.5282  4d   -643.9108  4f   -312.9224
       5s   -262.8332  5p   -173.7896  5d    -76.3498
```

A level's depth is the Fermi level less its own energy:

| Site | Shell | Depth in r²SCAN (eV) | Depth in LAK (eV) |
| --- | --- | --- | --- |
| V1 | 2p | 512.823 | 517.492 |
| V2 | 2p | 512.919 | 517.519 |
| V3 | 2p | 512.818 | 517.593 |
| V4 | 2p | 512.833 | 517.526 |
| V5 | 2p | 513.082 | 517.808 |
| Sn1 | 3d | 486.158 | 491.386 |
| Ac1 | 4f | 314.985 | 321.451 |

Its holes are made in a supercell of 48 atoms, in which a hole's images lie at least 8.7 Å away. It has no gap, so the electron stays in the cell, at the Fermi level.

A hole in V1's 2p shell, on a 4×5×3 mesh, with a net moment of 11 μB before it. The atom's own moment goes from 1.38 to 2.63 μB. The settings with the hole are below, and then the last cycles without it and with it.

```
ENCUT = 450
LREAL = Auto
NBANDS = 265
ISMEAR = 0
SIGMA = 0.1
ISPIN = 2
NELECT = 475.0
METAGGA = R2SCAN
ICORELEVEL = 2
CLNT = 1
CLN = 2
CLL = 1
CLZ = 1

       N       E                     dE             d eps       ncg     rms          rms(c)
DAV:  31    -0.989629152124E+03   -0.39187E-04   -0.60571E-04 40720   0.666E-02    0.224E-02
DAV:  32    -0.989629170322E+03   -0.18198E-04   -0.49155E-05 21888   0.472E-02
   1 F= -.98962917E+03 E0= -.98955320E+03  d E =-.151945E+00  mag=    10.5475
the core state eigenenergies are
   1-  1s  -5400.0184  2s   -605.5527  2p   -506.7586

       N       E                     dE             d eps       ncg     rms          rms(c)
DAV:  30    -0.127850679895E+04   -0.14989E-03   -0.41358E-04 37804   0.826E-02    0.374E-02
DAV:  31    -0.127850682095E+04   -0.21992E-04   -0.15900E-04 28356   0.447E-02
   1 F= -.12785068E+04 E0= -.12784224E+04  d E =-.168927E+00  mag=     8.9055
```

VASP's list of core levels for the supercell without the hole has it at -506.7586 eV, and that run has its Fermi level at 6.0216 eV. So the hole adds (-1278.422) − (-989.553) + (-506.759) − (6.022) = -801.649 eV to the level's depth.

A hole in V4's 2p shell, on a 4×5×3 mesh, with a net moment of 11 μB before it. The atom's own moment goes from 0.55 to 0.22 μB. The settings with the hole are below, and then the last cycles without it and with it.

```
ENCUT = 450
LREAL = Auto
NBANDS = 265
ISMEAR = 0
SIGMA = 0.1
ISPIN = 2
NELECT = 475.0
METAGGA = R2SCAN
ICORELEVEL = 2
CLNT = 1
CLN = 2
CLL = 1
CLZ = 1

       N       E                     dE             d eps       ncg     rms          rms(c)
DAV:  30    -0.989633114989E+03   -0.42478E-04   -0.63238E-04 40576   0.701E-02    0.245E-02
DAV:  31    -0.989633141161E+03   -0.26172E-04   -0.98137E-05 24956   0.517E-02
   1 F= -.98963314E+03 E0= -.98955719E+03  d E =-.151895E+00  mag=    10.5517
the core state eigenenergies are
   1-  1s  -5399.8875  2s   -605.5840  2p   -506.7786

       N       E                     dE             d eps       ncg     rms          rms(c)
DAV:  33    -0.127823988011E+04    0.25763E-03   -0.97613E-04 39444   0.846E-02    0.230E-01
DAV:  34    -0.127823990151E+04   -0.21400E-04   -0.78079E-05 26120   0.297E-02
   1 F= -.12782399E+04 E0= -.12781660E+04  d E =-.147724E+00  mag=     9.8509
```

VASP's list of core levels for the supercell without the hole has it at -506.7786 eV, and that run has its Fermi level at 6.0212 eV. So the hole adds (-1278.166) − (-989.557) + (-506.779) − (6.021) = -801.409 eV to the level's depth.

A hole in Sn1's 3d shell, on a 4×5×3 mesh, with a net moment of 11 μB before it. The settings with the hole are below, and then the last cycles without it and with it.

```
ENCUT = 450
LREAL = Auto
NBANDS = 269
ISMEAR = 0
SIGMA = 0.1
ISPIN = 2
NELECT = 483.0
METAGGA = R2SCAN
ICORELEVEL = 2
CLNT = 2
CLN = 3
CLL = 2
CLZ = 1

       N       E                     dE             d eps       ncg     rms          rms(c)
DAV:  29    -0.987673158302E+03   -0.98386E-04   -0.11880E-03 42080   0.103E-01    0.310E-02
DAV:  30    -0.987673194235E+03   -0.35933E-04   -0.19607E-04 29216   0.712E-02
   1 F= -.98767319E+03 E0= -.98759728E+03  d E =-.151821E+00  mag=    10.5563
the core state eigenenergies are
  37-  1s -29114.5322  2s  -4411.2913  2p  -3965.0987  3s   -853.4726  3p   -706.4488
       3d   -480.1869  4s   -130.6343  4p    -85.7062

       N       E                     dE             d eps       ncg     rms          rms(c)
DAV:  17    -0.123631127274E+04   -0.60559E-04   -0.35713E-04 36304   0.780E-02    0.485E-02
DAV:  18    -0.123631131106E+04   -0.38324E-04   -0.16630E-04 28272   0.567E-02
   1 F= -.12363113E+04 E0= -.12362301E+04  d E =-.162492E+00  mag=    10.0690
```

VASP's list of core levels for the supercell without the hole has it at -480.1869 eV, and that run has its Fermi level at 5.9714 eV. So the hole adds (-1236.230) − (-987.597) + (-480.187) − (5.971) = -734.791 eV to the level's depth.

A hole in Ac1's 4f shell, on a 4×5×3 mesh, with a net moment of 11 μB before it. The settings with the hole are below, and then the last cycles without it and with it.

```
ENCUT = 450
LREAL = Auto
NBANDS = 264
ISMEAR = 0
SIGMA = 0.1
ISPIN = 2
METAGGA = R2SCAN
ICORELEVEL = 2
CLNT = 3
CLN = 4
CLL = 3
CLZ = 1
NELECT = 473.0

       N       E                     dE             d eps       ncg     rms          rms(c)
DAV:  29    -0.987648327396E+03   -0.83670E-04   -0.70406E-04 36256   0.580E-02    0.317E-02
DAV:  30    -0.987648351977E+03   -0.24581E-04   -0.19174E-04 28536   0.358E-02
   1 F= -.98764835E+03 E0= -.98757235E+03  d E =-.152003E+00  mag=    10.5393
the core state eigenenergies are
  45-  1s-107300.9343  2s -19849.2194  2p -16670.2875  3s  -4966.0161  3p  -4073.9638
       3d  -3264.3769  4s  -1240.5816  4p   -947.6298  4d   -639.7732  4f   -309.0148
       5s   -261.9874  5p   -173.2792  5d    -76.2893

       N       E                     dE             d eps       ncg     rms          rms(c)
DAV:  37    -0.103637221387E+04    0.87314E-04   -0.30596E-04 34424   0.270E-02    0.631E-02
DAV:  38    -0.103637220405E+04    0.98176E-05   -0.45577E-05 23024   0.165E-02
   1 F= -.10363722E+04 E0= -.10362907E+04  d E =-.162947E+00  mag=    10.1433
```

VASP's list of core levels for the supercell without the hole has it at -309.0148 eV, and that run has its Fermi level at 5.9612 eV. So the hole adds (-1036.291) − (-987.572) + (-309.015) − (5.961) = -363.694 eV to the level's depth.

| Site | Depth (eV) | Hole taken from | What it adds (eV) | Sum (eV) |
| --- | --- | --- | --- | --- |
| V1 | 512.823 | V1 | -801.649 | -288.826 |
| V2 | 512.919 | V4 | -801.409 | -288.490 |
| V3 | 512.818 | V4 | -801.409 | -288.591 |
| V4 | 512.833 | V4 | -801.409 | -288.575 |
| V5 | 513.082 | V1 | -801.649 | -288.568 |
| Sn1 | 486.158 | Sn1 | -734.791 | -248.633 |
| Ac1 | 314.985 | Ac1 | -363.694 | -48.710 |

### AcV9Sn2, polymorph F1, ordering F1-2

Within 0.02 Å its space group is P-3m1, and its cell of 36 atoms has these vectors in Å, which fix x, y and z: a₁ = (4.3706, 0.0000, 0.0000); a₂ = (-2.1853, 3.7851, 0.0000); a₃ = (0.0000, 0.0000, 39.2231). Each atom's number in VASP's tables for this cell (a supercell has its own), its site and its fractional coordinates are:

(This output is printed above, under “Field gradients and hyperfine fields at the nuclei of AcV9Sn2, polymorph F1”.)

(This table is printed above, under “Field gradients and hyperfine fields at the nuclei of AcV9Sn2, polymorph F1”.)

The ground state in r²SCAN, on a 9×9×1 mesh, where the Fermi level is at 8.2472 eV. Its core levels, by atom, are:

```
       N       E                     dE             d eps       ncg     rms          rms(c)
DAV:  53    -0.794663586825E+03   -0.26920E-05   -0.41338E-05 11192   0.496E-02
   1 F= -.79466359E+03 E0= -.79460797E+03  d E =-.111232E+00  mag=     7.3282

the core state eigenenergies are
   1-  1s  -5397.8365  2s   -603.3494  2p   -504.5583
   2-  1s  -5397.7158  2s   -603.3653  2p   -504.5651
   3-  1s  -5397.7196  2s   -603.3731  2p   -504.5725
   4-  1s  -5397.8559  2s   -603.3693  2p   -504.5783
   5-  1s  -5397.8150  2s   -603.4962  2p   -504.6919
   6-  1s  -5397.8176  2s   -603.4998  2p   -504.6954
   7-  1s  -5397.7041  2s   -603.3839  2p   -504.5811
   8-  1s  -5398.0986  2s   -603.6416  2p   -504.8504
   9-  1s  -5398.1123  2s   -603.6549  2p   -504.8637
  10-  1s  -5398.0976  2s   -603.6372  2p   -504.8462
  11-  1s  -5397.7126  2s   -603.3588  2p   -504.5589
  12-  1s  -5397.7126  2s   -603.3588  2p   -504.5589
  13-  1s  -5397.8680  2s   -603.3833  2p   -504.5921
  14-  1s  -5397.7924  2s   -603.4736  2p   -504.6692
  15-  1s  -5397.7924  2s   -603.4736  2p   -504.6692
  16-  1s  -5397.7095  2s   -603.3895  2p   -504.5865
  17-  1s  -5397.8680  2s   -603.3833  2p   -504.5921
  18-  1s  -5398.0976  2s   -603.6372  2p   -504.8462
  19-  1s  -5397.8176  2s   -603.4998  2p   -504.6954
  20-  1s  -5397.8150  2s   -603.4962  2p   -504.6919
  21-  1s  -5397.8559  2s   -603.3693  2p   -504.5783
  22-  1s  -5397.7196  2s   -603.3731  2p   -504.5725
  23-  1s  -5397.7158  2s   -603.3653  2p   -504.5651
  24-  1s  -5397.8365  2s   -603.3494  2p   -504.5583
  25-  1s  -5397.7095  2s   -603.3895  2p   -504.5865
  26-  1s  -5398.1123  2s   -603.6549  2p   -504.8637
  27-  1s  -5398.0986  2s   -603.6416  2p   -504.8504
  28-  1s -29112.3046  2s  -4409.0640  2p  -3962.8714  3s   -851.2461  3p   -704.2224
       3d   -477.9603  4s   -128.4093  4p    -83.4813
  29-  1s -29112.3129  2s  -4409.0722  2p  -3962.8795  3s   -851.2541  3p   -704.2304
       3d   -477.9683  4s   -128.4171  4p    -83.4891
  30-  1s -29112.2637  2s  -4409.0226  2p  -3962.8300  3s   -851.2034  3p   -704.1796
       3d   -477.9177  4s   -128.3641  4p    -83.4358
  31-  1s -29112.2637  2s  -4409.0226  2p  -3962.8300  3s   -851.2034  3p   -704.1796
       3d   -477.9177  4s   -128.3641  4p    -83.4358
  32-  1s -29112.3129  2s  -4409.0722  2p  -3962.8795  3s   -851.2541  3p   -704.2304
       3d   -477.9683  4s   -128.4171  4p    -83.4891
  33-  1s -29112.3046  2s  -4409.0640  2p  -3962.8714  3s   -851.2461  3p   -704.2224
       3d   -477.9603  4s   -128.4093  4p    -83.4813
  34-  1s-107298.7681  2s -19847.0512  2p -16668.1193  3s  -4963.8462  3p  -4071.7938
       3d  -3262.2070  4s  -1238.4095  4p   -945.4575  4d   -637.6007  4f   -306.8422
       5s   -259.8116  5p   -171.1025  5d    -74.1107
  35-  1s-107298.6634  2s -19846.9485  2p -16668.0166  3s  -4963.7448  3p  -4071.6925
       3d  -3262.1056  4s  -1238.3098  4p   -945.3580  4d   -637.5014  4f   -306.7429
       5s   -259.7148  5p   -171.0063  5d    -74.0162
  36-  1s-107298.7681  2s -19847.0512  2p -16668.1193  3s  -4963.8462  3p  -4071.7938
       3d  -3262.2070  4s  -1238.4095  4p   -945.4575  4d   -637.6007  4f   -306.8422
       5s   -259.8116  5p   -171.1025  5d    -74.1107
```

The ground state in LAK, on a 9×9×1 mesh, where the Fermi level is at 8.5787 eV. Its core levels, by atom, are:

```
       N       E                     dE             d eps       ncg     rms          rms(c)
DAV:  96     0.245068546495E+03   -0.47824E-05   -0.59976E-05 11280   0.350E-02
   1 F= 0.24506855E+03 E0= 0.24512560E+03  d E =-.114097E+00  mag=     8.8216

the core state eigenenergies are
   1-  1s  -5406.4116  2s   -607.2844  2p   -508.9102
   2-  1s  -5406.3645  2s   -607.3749  2p   -508.9956
   3-  1s  -5406.3831  2s   -607.3960  2p   -509.0166
   4-  1s  -5406.4202  2s   -607.2931  2p   -508.9190
   5-  1s  -5406.3125  2s   -607.3418  2p   -508.9580
   6-  1s  -5406.3157  2s   -607.3450  2p   -508.9611
   7-  1s  -5406.2719  2s   -607.3102  2p   -508.9282
   8-  1s  -5406.7181  2s   -607.6205  2p   -509.2481
   9-  1s  -5406.7192  2s   -607.6221  2p   -509.2496
  10-  1s  -5406.7048  2s   -607.6076  2p   -509.2348
  11-  1s  -5406.3740  2s   -607.3821  2p   -509.0030
  12-  1s  -5406.3740  2s   -607.3821  2p   -509.0030
  13-  1s  -5406.4189  2s   -607.2960  2p   -508.9217
  14-  1s  -5406.2935  2s   -607.3229  2p   -508.9389
  15-  1s  -5406.2935  2s   -607.3229  2p   -508.9389
  16-  1s  -5406.2892  2s   -607.3283  2p   -508.9462
  17-  1s  -5406.4189  2s   -607.2960  2p   -508.9217
  18-  1s  -5406.7048  2s   -607.6076  2p   -509.2348
  19-  1s  -5406.3157  2s   -607.3450  2p   -508.9611
  20-  1s  -5406.3125  2s   -607.3418  2p   -508.9580
  21-  1s  -5406.4202  2s   -607.2931  2p   -508.9190
  22-  1s  -5406.3831  2s   -607.3960  2p   -509.0166
  23-  1s  -5406.3645  2s   -607.3749  2p   -508.9956
  24-  1s  -5406.4116  2s   -607.2844  2p   -508.9102
  25-  1s  -5406.2892  2s   -607.3283  2p   -508.9462
  26-  1s  -5406.7192  2s   -607.6221  2p   -509.2496
  27-  1s  -5406.7181  2s   -607.6205  2p   -509.2481
  28-  1s -29133.9322  2s  -4420.8429  2p  -3975.6814  3s   -855.5909  3p   -708.6528
       3d   -482.8710  4s   -130.2284  4p    -85.2014
  29-  1s -29133.9352  2s  -4420.8457  2p  -3975.6842  3s   -855.5937  3p   -708.6556
       3d   -482.8738  4s   -130.2311  4p    -85.2041
  30-  1s -29133.8777  2s  -4420.7879  2p  -3975.6265  3s   -855.5341  3p   -708.5960
       3d   -482.8143  4s   -130.1680  4p    -85.1406
  31-  1s -29133.8777  2s  -4420.7879  2p  -3975.6265  3s   -855.5341  3p   -708.5960
       3d   -482.8143  4s   -130.1680  4p    -85.1406
  32-  1s -29133.9352  2s  -4420.8457  2p  -3975.6842  3s   -855.5937  3p   -708.6556
       3d   -482.8738  4s   -130.2311  4p    -85.2041
  33-  1s -29133.9322  2s  -4420.8429  2p  -3975.6814  3s   -855.5909  3p   -708.6528
       3d   -482.8710  4s   -130.2284  4p    -85.2014
  34-  1s-107334.7106  2s -19872.6755  2p -16696.5934  3s  -4976.2838  3p  -4084.9807
       3d  -3276.8188  4s  -1244.6504  4p   -951.5999  4d   -643.9823  4f   -312.9938
       5s   -262.9010  5p   -173.8566  5d    -76.4143
  35-  1s-107334.5902  2s -19872.5575  2p -16696.4753  3s  -4976.1676  3p  -4084.8645
       3d  -3276.7026  4s  -1244.5365  4p   -951.4863  4d   -643.8689  4f   -312.8805
       5s   -262.7911  5p   -173.7475  5d    -76.3076
  36-  1s-107334.7106  2s -19872.6755  2p -16696.5934  3s  -4976.2838  3p  -4084.9807
       3d  -3276.8188  4s  -1244.6504  4p   -951.5999  4d   -643.9823  4f   -312.9938
       5s   -262.9010  5p   -173.8566  5d    -76.4143
```

A level's depth is the Fermi level less its own energy:

| Site | Shell | Depth in r²SCAN (eV) | Depth in LAK (eV) |
| --- | --- | --- | --- |
| V1 | 2p | 512.806 | 517.489 |
| V2 | 2p | 512.812 | 517.574 |
| V3 | 2p | 512.820 | 517.595 |
| V4 | 2p | 512.826 | 517.498 |
| V5 | 2p | 512.939 | 517.537 |
| V6 | 2p | 512.943 | 517.540 |
| V7 | 2p | 512.828 | 517.507 |
| V8 | 2p | 513.098 | 517.827 |
| V9 | 2p | 513.111 | 517.828 |
| V10 | 2p | 513.093 | 517.813 |
| V11 | 2p | 512.806 | 517.582 |
| V12 | 2p | 512.839 | 517.500 |
| V13 | 2p | 512.916 | 517.518 |
| V14 | 2p | 512.834 | 517.525 |
| Sn1 | 3d | 486.208 | 491.450 |
| Sn2 | 3d | 486.216 | 491.452 |
| Sn3 | 3d | 486.165 | 491.393 |
| Ac1 | 4f | 315.089 | 321.572 |
| Ac2 | 4f | 314.990 | 321.459 |

Its holes are made in a supercell of 108 atoms, in which a hole's images lie at least 7.6 Å away. It has no gap, so the electron stays in the cell, at the Fermi level.

The hole in V1 gave nothing, since it ran out of time.

The hole in V9 gave nothing, since it ran out of time.

The hole in V14 gave nothing, since it ran out of time.

A hole in Sn1's 3d shell, on a 5×5×1 mesh, with a net moment of 22 μB before it. The settings with the hole are below, and then the last cycles without it and with it.

```
ENCUT = 450
LREAL = Auto
NBANDS = 599
ISMEAR = 0
SIGMA = 0.1
ISPIN = 2
NELECT = 1073.0
METAGGA = R2SCAN
ICORELEVEL = 2
CLNT = 2
CLN = 3
CLL = 2
CLZ = 1

       N       E                     dE             d eps       ncg     rms          rms(c)
DAV:  38    -0.222203281851E+04   -0.14844E-03   -0.31411E-03 34215   0.845E-02    0.530E-02
DAV:  39    -0.222203289834E+04   -0.79833E-04   -0.75969E-04 28335   0.582E-02
   1 F= -.22220329E+04 E0= -.22218464E+04  d E =-.372947E+00  mag=    22.0366
the core state eigenenergies are
  82-  1s -29114.5404  2s  -4411.2998  2p  -3965.1071  3s   -853.4823  3p   -706.4586
       3d   -480.1964  4s   -130.6462  4p    -85.7184

       N       E                     dE             d eps       ncg     rms          rms(c)
DAV:  51    -0.247064546076E+04   -0.15964E-03   -0.74643E-04 28545   0.417E-02    0.480E-02
DAV:  52    -0.247064550029E+04   -0.39532E-04   -0.93306E-05 16635   0.320E-02
   1 F= -.24706455E+04 E0= -.24704510E+04  d E =-.389023E+00  mag=    20.9856
```

VASP's list of core levels for the supercell without the hole has it at -480.1964 eV, and that run has its Fermi level at 6.0033 eV. So the hole adds (-2470.451) − (-2221.846) + (-480.196) − (6.003) = -734.804 eV to the level's depth.

A hole in Ac2's 4f shell, on a 5×5×1 mesh, with a net moment of 22 μB before it. The settings with the hole are below, and then the last cycles without it and with it.

```
ENCUT = 450
LREAL = Auto
NBANDS = 594
ISMEAR = 0
SIGMA = 0.1
ISPIN = 2
METAGGA = R2SCAN
ICORELEVEL = 2
CLNT = 3
CLN = 4
CLL = 3
CLZ = 1
NELECT = 1063.0

       N       E                     dE             d eps       ncg     rms          rms(c)
DAV:  36    -0.222200903052E+04   -0.16414E-03   -0.99102E-04 29145   0.467E-02    0.559E-02
DAV:  37    -0.222200907786E+04   -0.47348E-04   -0.52535E-04 25965   0.348E-02
   1 F= -.22220091E+04 E0= -.22218225E+04  d E =-.373069E+00  mag=    22.0020
the core state eigenenergies are
 100-  1s-107300.8988  2s -19849.1837  2p -16670.2518  3s  -4965.9802  3p  -4073.9279
       3d  -3264.3410  4s  -1240.5455  4p   -947.5937  4d   -639.7371  4f   -308.9786
       5s   -261.9510  5p   -173.2426  5d    -76.2525

       N       E                     dE             d eps       ncg     rms          rms(c)
DAV:  38    -0.227073041735E+04    0.79973E-04   -0.15823E-03 30900   0.538E-02    0.198E+00
DAV:  39    -0.227073035605E+04    0.61301E-04   -0.42771E-04 24210   0.314E-02
   1 F= -.22707304E+04 E0= -.22705374E+04  d E =-.385917E+00  mag=    21.3336
```

VASP's list of core levels for the supercell without the hole has it at -308.9786 eV, and that run has its Fermi level at 5.9986 eV. So the hole adds (-2270.537) − (-2221.823) + (-308.979) − (5.999) = -363.692 eV to the level's depth.

| Site | Depth (eV) | Hole taken from | What it adds (eV) | Sum (eV) |
| --- | --- | --- | --- | --- |
| Sn1 | 486.208 | Sn1 | -734.804 | -248.597 |
| Sn2 | 486.216 | Sn1 | -734.804 | -248.589 |
| Sn3 | 486.165 | Sn1 | -734.804 | -248.639 |
| Ac1 | 315.089 | Ac2 | -363.692 | -48.603 |
| Ac2 | 314.990 | Ac2 | -363.692 | -48.702 |

### V, a competing phase

Within 0.02 Å its space group is Im-3m, and its cell of 1 atom has these vectors in Å, which fix x, y and z: a₁ = (0.0000, 0.0000, 2.5730); a₂ = (2.1056, 1.2156, 0.8577); a₃ = (0.0000, 2.4313, -0.8577). Each atom's number in VASP's tables for this cell (a supercell has its own), its site and its fractional coordinates are:

```
  1 V1    0.50000 0.00000 0.00000
```

| Site | Atoms in the cell | Neighbours (within 1.2 times either atom's nearest, as they are or scaled by covalent radii, with no atom but hydrogen between; a cation among anions lists only those) |
| --- | --- | --- |
| V1 | 1 | 8 V at 2.57–2.58 Å; 6 V at 2.98 Å |

The ground state in r²SCAN, on a 16×16×16 mesh, where the Fermi level is at 9.9239 eV. Its core levels, by atom, are:

```
       N       E                     dE             d eps       ncg     rms          rms(c)
DAV:   8    -0.160804301730E+02    0.10231E-06   -0.39120E-09  6636   0.123E-03
   1 F= -.16080430E+02 E0= -.16075639E+02  d E =-.958252E-02

the core state eigenenergies are
   1-  1s  -5395.8087  2s   -601.4793  2p   -502.6772
```

The ground state in LAK, on a 16×16×16 mesh, where the Fermi level is at 10.2270 eV. Its core levels, by atom, are:

```
       N       E                     dE             d eps       ncg     rms          rms(c)
DAV:   9    -0.288802987804E+01    0.13890E-06   -0.90430E-09  6384   0.263E-03
   1 F= -.28880299E+01 E0= -.28839443E+01  d E =-.817113E-02

the core state eigenenergies are
   1-  1s  -5404.3631  2s   -605.3877  2p   -507.0077
```

A level's depth is the Fermi level less its own energy:

| Site | Shell | Depth in r²SCAN (eV) | Depth in LAK (eV) |
| --- | --- | --- | --- |
| V1 | 2p | 512.601 | 517.235 |

Its holes are made in a supercell of 32 atoms, in which a hole's images lie at least 8.4 Å away. It has no gap, so the electron stays in the cell, at the Fermi level.

A hole in V1's 2p shell, on a 5×5×5 mesh. The settings with the hole are below, and then the last cycles without it and with it.

```
ENCUT = 450
LREAL = Auto
NBANDS = 192
ISMEAR = 0
SIGMA = 0.1
NELECT = 355.0
METAGGA = R2SCAN
ICORELEVEL = 2
CLNT = 1
CLN = 2
CLL = 1
CLZ = 1

       N       E                     dE             d eps       ncg     rms          rms(c)
DAV:  12    -0.452734864170E+03   -0.65405E-04   -0.61092E-04  9288   0.104E-01    0.606E-02
DAV:  13    -0.452734841913E+03    0.22257E-04   -0.17617E-04  7616   0.750E-02
   1 F= -.45273484E+03 E0= -.45259298E+03  d E =-.283732E+00
the core state eigenenergies are
   1-  1s  -5399.5624  2s   -605.2496  2p   -506.4450

       N       E                     dE             d eps       ncg     rms          rms(c)
DAV:  16    -0.741561900740E+03   -0.29238E-04   -0.44720E-04  8536   0.101E-01    0.125E-01
DAV:  17    -0.741561897887E+03    0.28532E-05   -0.23039E-04  7808   0.774E-02
   1 F= -.74156190E+03 E0= -.74142160E+03  d E =-.280586E+00
```

VASP's list of core levels for the supercell without the hole has it at -506.4450 eV, and that run has its Fermi level at 6.1195 eV. So the hole adds (-741.422) − (-452.593) + (-506.445) − (6.119) = -801.393 eV to the level's depth.

| Site | Depth (eV) | Hole taken from | What it adds (eV) | Sum (eV) |
| --- | --- | --- | --- | --- |
| V1 | 512.601 | V1 | -801.393 | -288.792 |

### Ac3Sn5, a competing phase

Within 0.02 Å its space group is Cmcm, and its cell of 16 atoms has these vectors in Å, which fix x, y and z: a₁ = (5.3650, -4.3114, 0.0000); a₂ = (5.3650, 4.3114, 0.0000); a₃ = (0.0000, 0.0000, 10.9418). Each atom's number in VASP's tables for this cell (a supercell has its own), its site and its fractional coordinates are:

(This output is printed above, under “Field gradients and hyperfine fields at the nuclei of AcV9Sn2, polymorph F1”.)

(This table is printed above, under “Field gradients and hyperfine fields at the nuclei of AcV9Sn2, polymorph F1”.)

The ground state in r²SCAN, on a 5×5×3 mesh, where the Fermi level is at 6.6415 eV. Its core levels, by atom, are:

```
       N       E                     dE             d eps       ncg     rms          rms(c)
DAV:  11    -0.671003814514E+03    0.14034E-05   -0.62906E-06  3360   0.444E-02
   1 F= -.67100381E+03 E0= -.67097312E+03  d E =-.613978E-01

the core state eigenenergies are
   1-  1s -29114.6189  2s  -4411.3573  2p  -3965.1667  3s   -853.5289  3p   -706.5051
       3d   -480.2427  4s   -130.6852  4p    -85.7584
   2-  1s -29114.6189  2s  -4411.3573  2p  -3965.1667  3s   -853.5289  3p   -706.5051
       3d   -480.2427  4s   -130.6852  4p    -85.7584
   3-  1s -29114.6673  2s  -4411.4007  2p  -3965.2102  3s   -853.5739  3p   -706.5501
       3d   -480.2872  4s   -130.7349  4p    -85.8084
   4-  1s -29114.6673  2s  -4411.4007  2p  -3965.2102  3s   -853.5739  3p   -706.5501
       3d   -480.2872  4s   -130.7349  4p    -85.8084
   5-  1s -29114.6673  2s  -4411.4007  2p  -3965.2102  3s   -853.5739  3p   -706.5501
       3d   -480.2872  4s   -130.7349  4p    -85.8084
   6-  1s -29114.6673  2s  -4411.4007  2p  -3965.2102  3s   -853.5739  3p   -706.5501
       3d   -480.2872  4s   -130.7349  4p    -85.8084
   7-  1s -29114.6106  2s  -4411.3428  2p  -3965.1525  3s   -853.5126  3p   -706.4888
       3d   -480.2264  4s   -130.6660  4p    -85.7383
   8-  1s -29114.6106  2s  -4411.3428  2p  -3965.1525  3s   -853.5126  3p   -706.4888
       3d   -480.2264  4s   -130.6660  4p    -85.7383
   9-  1s -29114.6106  2s  -4411.3428  2p  -3965.1525  3s   -853.5126  3p   -706.4888
       3d   -480.2264  4s   -130.6660  4p    -85.7383
  10-  1s -29114.6106  2s  -4411.3428  2p  -3965.1525  3s   -853.5126  3p   -706.4888
       3d   -480.2264  4s   -130.6660  4p    -85.7383
  11-  1s-107300.5771  2s -19848.8553  2p -16669.9236  3s  -4965.6472  3p  -4073.5948
       3d  -3264.0081  4s  -1240.2084  4p   -947.2561  4d   -639.3991  4f   -308.6404
       5s   -261.6064  5p   -172.8966  5d    -75.9030
  12-  1s-107300.5771  2s -19848.8553  2p -16669.9236  3s  -4965.6472  3p  -4073.5948
       3d  -3264.0081  4s  -1240.2084  4p   -947.2561  4d   -639.3991  4f   -308.6404
       5s   -261.6064  5p   -172.8966  5d    -75.9030
  13-  1s-107300.8386  2s -19849.1151  2p -16670.1837  3s  -4965.9009  3p  -4073.8483
       3d  -3264.2624  4s  -1240.4535  4p   -947.5002  4d   -639.6426  4f   -308.8837
       5s   -261.8362  5p   -173.1232  5d    -76.1244
  14-  1s-107300.8386  2s -19849.1151  2p -16670.1837  3s  -4965.9009  3p  -4073.8483
       3d  -3264.2624  4s  -1240.4535  4p   -947.5002  4d   -639.6426  4f   -308.8837
       5s   -261.8362  5p   -173.1232  5d    -76.1244
  15-  1s-107300.8386  2s -19849.1151  2p -16670.1837  3s  -4965.9009  3p  -4073.8483
       3d  -3264.2624  4s  -1240.4535  4p   -947.5002  4d   -639.6426  4f   -308.8837
       5s   -261.8362  5p   -173.1232  5d    -76.1244
  16-  1s-107300.8386  2s -19849.1151  2p -16670.1837  3s  -4965.9009  3p  -4073.8483
       3d  -3264.2624  4s  -1240.4535  4p   -947.5002  4d   -639.6426  4f   -308.8837
       5s   -261.8362  5p   -173.1232  5d    -76.1244
```

The ground state in LAK, on a 5×5×3 mesh, where the Fermi level is at 6.9199 eV. Its core levels, by atom, are:

```
       N       E                     dE             d eps       ncg     rms          rms(c)
DAV:  15     0.594178231952E+03    0.30141E-06   -0.27542E-06  2880   0.349E-02
   1 F= 0.59417823E+03 E0= 0.59420797E+03  d E =-.594849E-01

the core state eigenenergies are
   1-  1s -29136.3463  2s  -4423.2365  2p  -3978.0776  3s   -857.9590  3p   -711.0209
       3d   -485.2405  4s   -132.5544  4p    -87.5264
   2-  1s -29136.3463  2s  -4423.2365  2p  -3978.0776  3s   -857.9590  3p   -711.0209
       3d   -485.2405  4s   -132.5544  4p    -87.5264
   3-  1s -29136.3682  2s  -4423.2527  2p  -3978.0939  3s   -857.9769  3p   -711.0387
       3d   -485.2579  4s   -132.5765  4p    -87.5482
   4-  1s -29136.3682  2s  -4423.2527  2p  -3978.0939  3s   -857.9769  3p   -711.0387
       3d   -485.2579  4s   -132.5765  4p    -87.5482
   5-  1s -29136.3682  2s  -4423.2527  2p  -3978.0939  3s   -857.9769  3p   -711.0387
       3d   -485.2579  4s   -132.5765  4p    -87.5482
   6-  1s -29136.3682  2s  -4423.2527  2p  -3978.0939  3s   -857.9769  3p   -711.0387
       3d   -485.2579  4s   -132.5765  4p    -87.5482
   7-  1s -29136.3371  2s  -4423.2207  2p  -3978.0623  3s   -857.9386  3p   -711.0005
       3d   -485.2204  4s   -132.5258  4p    -87.4961
   8-  1s -29136.3371  2s  -4423.2207  2p  -3978.0623  3s   -857.9386  3p   -711.0005
       3d   -485.2204  4s   -132.5258  4p    -87.4961
   9-  1s -29136.3371  2s  -4423.2207  2p  -3978.0623  3s   -857.9386  3p   -711.0005
       3d   -485.2204  4s   -132.5258  4p    -87.4961
  10-  1s -29136.3371  2s  -4423.2207  2p  -3978.0623  3s   -857.9386  3p   -711.0005
       3d   -485.2204  4s   -132.5258  4p    -87.4961
  11-  1s-107336.5524  2s -19874.5130  2p -16698.4310  3s  -4978.1194  3p  -4086.8163
       3d  -3278.6544  4s  -1246.4854  4p   -953.4347  4d   -645.8170  4f   -314.8284
       5s   -264.7352  5p   -175.6907  5d    -78.2474
  12-  1s-107336.5524  2s -19874.5130  2p -16698.4310  3s  -4978.1194  3p  -4086.8163
       3d  -3278.6544  4s  -1246.4854  4p   -953.4347  4d   -645.8170  4f   -314.8284
       5s   -264.7352  5p   -175.6907  5d    -78.2474
  13-  1s-107336.8129  2s -19874.7717  2p -16698.6900  3s  -4978.3718  3p  -4087.0683
       3d  -3278.9074  4s  -1246.7289  4p   -953.6772  4d   -646.0588  4f   -315.0701
       5s   -264.9626  5p   -175.9148  5d    -78.4669
  14-  1s-107336.8129  2s -19874.7717  2p -16698.6900  3s  -4978.3718  3p  -4087.0683
       3d  -3278.9074  4s  -1246.7289  4p   -953.6772  4d   -646.0588  4f   -315.0701
       5s   -264.9626  5p   -175.9148  5d    -78.4669
  15-  1s-107336.8129  2s -19874.7717  2p -16698.6900  3s  -4978.3718  3p  -4087.0683
       3d  -3278.9074  4s  -1246.7289  4p   -953.6772  4d   -646.0588  4f   -315.0701
       5s   -264.9626  5p   -175.9148  5d    -78.4669
  16-  1s-107336.8129  2s -19874.7717  2p -16698.6900  3s  -4978.3718  3p  -4087.0683
       3d  -3278.9074  4s  -1246.7289  4p   -953.6772  4d   -646.0588  4f   -315.0701
       5s   -264.9626  5p   -175.9148  5d    -78.4669
```

A level's depth is the Fermi level less its own energy:

| Site | Shell | Depth in r²SCAN (eV) | Depth in LAK (eV) |
| --- | --- | --- | --- |
| Sn1 | 3d | 486.884 | 492.160 |
| Sn2 | 3d | 486.929 | 492.178 |
| Sn3 | 3d | 486.868 | 492.140 |
| Ac1 | 4f | 315.282 | 321.748 |
| Ac2 | 4f | 315.525 | 321.990 |

Its holes are made in a supercell of 48 atoms, in which a hole's images lie at least 10.7 Å away. It has no gap, so the electron stays in the cell, at the Fermi level.

A hole in Sn1's 3d shell, on a 4×3×3 mesh. The settings with the hole are below, and then the last cycles without it and with it.

```
ENCUT = 450
LREAL = Auto
NBANDS = 186
ISMEAR = 0
SIGMA = 0.1
NELECT = 329.0
METAGGA = R2SCAN
ICORELEVEL = 2
CLNT = 1
CLN = 3
CLL = 2
CLZ = 1

       N       E                     dE             d eps       ncg     rms          rms(c)
DAV:   7    -0.201270365280E+04   -0.28395E-03   -0.22148E-03 10008   0.986E-02    0.635E-02
DAV:   8    -0.201270366280E+04   -0.10003E-04   -0.33033E-04  7888   0.102E-01
   1 F= -.20127037E+04 E0= -.20126302E+04  d E =-.146985E+00
the core state eigenenergies are
   1-  1s -29114.7877  2s  -4411.5263  2p  -3965.3357  3s   -853.6972  3p   -706.6734
       3d   -480.4112  4s   -130.8524  4p    -85.9256

       N       E                     dE             d eps       ncg     rms          rms(c)
DAV:  11    -0.226075770805E+04   -0.83947E-04   -0.13999E-04  6080   0.520E-02    0.196E-02
DAV:  12    -0.226075775181E+04   -0.43757E-04   -0.89410E-05  5680   0.532E-02
   1 F= -.22607578E+04 E0= -.22606763E+04  d E =-.162872E+00
```

VASP's list of core levels for the supercell without the hole has it at -480.4112 eV, and that run has its Fermi level at 6.4809 eV. So the hole adds (-2260.676) − (-2012.630) + (-480.411) − (6.481) = -734.938 eV to the level's depth.

A hole in Sn3's 3d shell, on a 4×3×3 mesh. The settings with the hole are below, and then the last cycles without it and with it.

```
ENCUT = 450
LREAL = Auto
NBANDS = 186
ISMEAR = 0
SIGMA = 0.1
NELECT = 329.0
METAGGA = R2SCAN
ICORELEVEL = 2
CLNT = 1
CLN = 3
CLL = 2
CLZ = 1

       N       E                     dE             d eps       ncg     rms          rms(c)
DAV:   7    -0.201270508204E+04   -0.26620E-03   -0.22069E-03 10312   0.910E-02    0.561E-02
DAV:   8    -0.201270508782E+04   -0.57847E-05   -0.31258E-04  7560   0.755E-02
   1 F= -.20127051E+04 E0= -.20126316E+04  d E =-.146989E+00
the core state eigenenergies are
   1-  1s -29114.7820  2s  -4411.5144  2p  -3965.3242  3s   -853.6835  3p   -706.6597
       3d   -480.3974  4s   -130.8353  4p    -85.9077

       N       E                     dE             d eps       ncg     rms          rms(c)
DAV:  12    -0.226077045333E+04   -0.66342E-04   -0.14380E-04  6648   0.522E-02    0.996E-03
DAV:  13    -0.226077043854E+04    0.14794E-04   -0.23636E-05  4560   0.390E-02
   1 F= -.22607704E+04 E0= -.22606899E+04  d E =-.161000E+00
```

VASP's list of core levels for the supercell without the hole has it at -480.3974 eV, and that run has its Fermi level at 6.4810 eV. So the hole adds (-2260.690) − (-2012.632) + (-480.397) − (6.481) = -734.937 eV to the level's depth.

A hole in Ac1's 4f shell, on a 4×3×3 mesh. The settings with the hole are below, and then the last cycles without it and with it.

```
ENCUT = 450
LREAL = Auto
NBANDS = 181
ISMEAR = 0
SIGMA = 0.1
METAGGA = R2SCAN
ICORELEVEL = 2
CLNT = 2
CLN = 4
CLL = 3
CLZ = 1
NELECT = 319.0

       N       E                     dE             d eps       ncg     rms          rms(c)
DAV:   7    -0.201269371589E+04   -0.24794E-03   -0.15860E-03  9712   0.720E-02    0.682E-02
DAV:   8    -0.201269371124E+04    0.46425E-05   -0.32283E-04  7672   0.387E-02
   1 F= -.20126937E+04 E0= -.20126202E+04  d E =-.146988E+00
the core state eigenenergies are
  31-  1s-107300.7456  2s -19849.0236  2p -16670.0919  3s  -4965.8155  3p  -4073.7631
       3d  -3264.1764  4s  -1240.3768  4p   -947.4244  4d   -639.5674  4f   -308.8088
       5s   -261.7747  5p   -173.0649  5d    -76.0710

       N       E                     dE             d eps       ncg     rms          rms(c)
DAV:  90    -0.206124276991E+04    0.69922E-04   -0.14612E-04  6936   0.230E-02    0.736E-01
DAV:  91    -0.206124276310E+04    0.68111E-05   -0.14680E-05  4520   0.131E-02
   1 F= -.20612428E+04 E0= -.20611600E+04  d E =-.165590E+00
```

VASP's list of core levels for the supercell without the hole has it at -308.8088 eV, and that run has its Fermi level at 6.4751 eV. So the hole adds (-2061.160) − (-2012.620) + (-308.809) − (6.475) = -363.824 eV to the level's depth.

A hole in Ac2's 4f shell, on a 4×3×3 mesh. The settings with the hole are below, and then the last cycles without it and with it.

```
ENCUT = 450
LREAL = Auto
NBANDS = 181
ISMEAR = 0
SIGMA = 0.1
METAGGA = R2SCAN
ICORELEVEL = 2
CLNT = 2
CLN = 4
CLL = 3
CLZ = 1
NELECT = 319.0

       N       E                     dE             d eps       ncg     rms          rms(c)
DAV:   7    -0.201269371617E+04   -0.24913E-03   -0.15847E-03  9672   0.721E-02    0.681E-02
DAV:   8    -0.201269371128E+04    0.48882E-05   -0.31926E-04  7624   0.386E-02
   1 F= -.20126937E+04 E0= -.20126202E+04  d E =-.146988E+00
the core state eigenenergies are
  31-  1s-107301.0173  2s -19849.2934  2p -16670.3619  3s  -4966.0790  3p  -4074.0263
       3d  -3264.4404  4s  -1240.6314  4p   -947.6780  4d   -639.8204  4f   -309.0616
       5s   -262.0138  5p   -173.3007  5d    -76.3016

       N       E                     dE             d eps       ncg     rms          rms(c)
DAV:  83    -0.206104678579E+04   -0.10364E-03   -0.14806E-05  4312   0.136E-02    0.375E-01
DAV:  84    -0.206104673890E+04    0.46882E-04   -0.16311E-05  4256   0.106E-02
   1 F= -.20610467E+04 E0= -.20609636E+04  d E =-.166195E+00
```

VASP's list of core levels for the supercell without the hole has it at -309.0616 eV, and that run has its Fermi level at 6.4751 eV. So the hole adds (-2060.964) − (-2012.620) + (-309.062) − (6.475) = -363.880 eV to the level's depth.

| Site | Depth (eV) | Hole taken from | What it adds (eV) | Sum (eV) |
| --- | --- | --- | --- | --- |
| Sn1 | 486.884 | Sn1 | -734.938 | -248.054 |
| Sn2 | 486.929 | Sn1 | -734.938 | -248.010 |
| Sn3 | 486.868 | Sn3 | -734.937 | -248.069 |
| Ac1 | 315.282 | Ac1 | -363.824 | -48.542 |
| Ac2 | 315.525 | Ac2 | -363.880 | -48.355 |

### V7Sn, a competing phase

Within 0.02 Å its space group is Pmma, and its cell of 16 atoms has these vectors in Å, which fix x, y and z: a₁ = (4.3542, 0.0000, 0.0000); a₂ = (0.0000, 6.0212, 0.0000); a₃ = (0.0000, 0.0000, 8.6286). Each atom's number in VASP's tables for this cell (a supercell has its own), its site and its fractional coordinates are:

(This output is printed above, under “Field gradients and hyperfine fields at the nuclei of AcV9Sn2, polymorph F1”.)

(This table is printed above, under “Field gradients and hyperfine fields at the nuclei of AcV9Sn2, polymorph F1”.)

The ground state in r²SCAN, on a 8×6×4 mesh, where the Fermi level is at 9.7677 eV. Its core levels, by atom, are:

```
       N       E                     dE             d eps       ncg     rms          rms(c)
DAV:  24    -0.275657559696E+03   -0.28077E-05   -0.27706E-05 11432   0.312E-02
   1 F= -.27565756E+03 E0= -.27562043E+03  d E =-.742516E-01

the core state eigenenergies are
   1-  1s  -5396.1966  2s   -601.8076  2p   -503.0107
   2-  1s  -5396.1966  2s   -601.8076  2p   -503.0107
   3-  1s  -5396.4352  2s   -602.0294  2p   -503.2334
   4-  1s  -5396.4352  2s   -602.0294  2p   -503.2334
   5-  1s  -5396.4352  2s   -602.0294  2p   -503.2334
   6-  1s  -5396.4352  2s   -602.0294  2p   -503.2334
   7-  1s  -5396.0056  2s   -601.6709  2p   -502.8694
   8-  1s  -5396.1924  2s   -601.8097  2p   -503.0122
   9-  1s  -5396.0056  2s   -601.6709  2p   -502.8694
  10-  1s  -5396.2348  2s   -601.9110  2p   -503.1082
  11-  1s  -5396.2348  2s   -601.9110  2p   -503.1082
  12-  1s  -5396.2348  2s   -601.9110  2p   -503.1082
  13-  1s  -5396.2348  2s   -601.9110  2p   -503.1082
  14-  1s  -5396.1924  2s   -601.8097  2p   -503.0122
  15-  1s -29111.0610  2s  -4407.8194  2p  -3961.6251  3s   -850.0285  3p   -703.0046
       3d   -476.7395  4s   -127.2425  4p    -82.3195
  16-  1s -29111.0610  2s  -4407.8194  2p  -3961.6251  3s   -850.0285  3p   -703.0046
       3d   -476.7395  4s   -127.2425  4p    -82.3195
```

The ground state in LAK, on a 8×6×4 mesh, where the Fermi level is at 10.0562 eV. Its core levels, by atom, are:

```
       N       E                     dE             d eps       ncg     rms          rms(c)
DAV:  26     0.146862590743E+02   -0.18213E-05   -0.13899E-05 11424   0.314E-02
   1 F= 0.14686259E+02 E0= 0.14721511E+02  d E =-.705041E-01

the core state eigenenergies are
   1-  1s  -5404.7329  2s   -605.6936  2p   -507.3174
   2-  1s  -5404.7329  2s   -605.6936  2p   -507.3174
   3-  1s  -5405.0149  2s   -605.9593  2p   -507.5849
   4-  1s  -5405.0149  2s   -605.9593  2p   -507.5849
   5-  1s  -5405.0149  2s   -605.9593  2p   -507.5849
   6-  1s  -5405.0149  2s   -605.9593  2p   -507.5849
   7-  1s  -5404.5562  2s   -605.5736  2p   -507.1936
   8-  1s  -5404.7335  2s   -605.7082  2p   -507.3313
   9-  1s  -5404.5562  2s   -605.5736  2p   -507.1936
  10-  1s  -5404.8087  2s   -605.8367  2p   -507.4565
  11-  1s  -5404.8087  2s   -605.8367  2p   -507.4565
  12-  1s  -5404.8087  2s   -605.8367  2p   -507.4565
  13-  1s  -5404.8087  2s   -605.8367  2p   -507.4565
  14-  1s  -5404.7335  2s   -605.7082  2p   -507.3313
  15-  1s -29132.5838  2s  -4419.4914  2p  -3974.3274  3s   -854.2769  3p   -707.3388
       3d   -481.5532  4s   -128.9916  4p    -83.9702
  16-  1s -29132.5838  2s  -4419.4914  2p  -3974.3274  3s   -854.2769  3p   -707.3388
       3d   -481.5532  4s   -128.9916  4p    -83.9702
```

A level's depth is the Fermi level less its own energy:

| Site | Shell | Depth in r²SCAN (eV) | Depth in LAK (eV) |
| --- | --- | --- | --- |
| V1 | 2p | 512.778 | 517.374 |
| V2 | 2p | 513.001 | 517.641 |
| V3 | 2p | 512.637 | 517.250 |
| V4 | 2p | 512.780 | 517.387 |
| V5 | 2p | 512.876 | 517.513 |
| Sn1 | 3d | 486.507 | 491.609 |

Its holes are made in a supercell of 64 atoms, in which a hole's images lie at least 10.5 Å away. It has no gap, so the electron stays in the cell, at the Fermi level.

A hole in V2's 2p shell, on a 4×4×4 mesh. The settings with the hole are below, and then the last cycles without it and with it.

```
ENCUT = 450
LREAL = Auto
NBANDS = 354
ISMEAR = 0
SIGMA = 0.1
NELECT = 651.0
METAGGA = R2SCAN
ICORELEVEL = 2
CLNT = 1
CLN = 2
CLL = 1
CLZ = 1

       N       E                     dE             d eps       ncg     rms          rms(c)
DAV:  15    -0.992869249199E+03    0.12059E-03   -0.70635E-04 19384   0.129E-01    0.408E-02
DAV:  16    -0.992869247949E+03    0.12498E-05   -0.90697E-05 11312   0.546E-02
   1 F= -.99286925E+03 E0= -.99273170E+03  d E =-.275096E+00
the core state eigenenergies are
   1-  1s  -5399.6089  2s   -605.2217  2p   -506.4229

       N       E                     dE             d eps       ncg     rms          rms(c)
DAV:  15    -0.128134893909E+04   -0.82099E-04   -0.17138E-03 21992   0.134E-01    0.963E-02
DAV:  16    -0.128134890302E+04    0.36068E-04   -0.62836E-05 11014   0.603E-02
   1 F= -.12813489E+04 E0= -.12812107E+04  d E =-.276479E+00
```

VASP's list of core levels for the supercell without the hole has it at -506.4229 eV, and that run has its Fermi level at 6.5454 eV. So the hole adds (-1281.211) − (-992.732) + (-506.423) − (6.545) = -801.447 eV to the level's depth.

A hole in V4's 2p shell, on a 4×4×4 mesh. The settings with the hole are below, and then the last cycles without it and with it.

```
ENCUT = 450
LREAL = Auto
NBANDS = 354
ISMEAR = 0
SIGMA = 0.1
NELECT = 651.0
METAGGA = R2SCAN
ICORELEVEL = 2
CLNT = 1
CLN = 2
CLL = 1
CLZ = 1

       N       E                     dE             d eps       ncg     rms          rms(c)
DAV:  15    -0.992872603586E+03    0.13233E-03   -0.14058E-03 15776   0.130E-01    0.677E-02
DAV:  16    -0.992872591478E+03    0.12108E-04   -0.32271E-04 12880   0.677E-02
   1 F= -.99287259E+03 E0= -.99273502E+03  d E =-.275145E+00
the core state eigenenergies are
   1-  1s  -5399.3731  2s   -605.0123  2p   -506.2119

       N       E                     dE             d eps       ncg     rms          rms(c)
DAV:  18    -0.128149739126E+04   -0.29662E-04   -0.78114E-04 13528   0.103E-01    0.625E-02
DAV:  19    -0.128149740027E+04   -0.90100E-05   -0.17049E-04  9944   0.429E-02
   1 F= -.12814974E+04 E0= -.12813624E+04  d E =-.270072E+00
```

VASP's list of core levels for the supercell without the hole has it at -506.2119 eV, and that run has its Fermi level at 6.5454 eV. So the hole adds (-1281.362) − (-992.735) + (-506.212) − (6.545) = -801.385 eV to the level's depth.

A hole in Sn1's 3d shell, on a 4×4×4 mesh. The settings with the hole are below, and then the last cycles without it and with it.

```
ENCUT = 450
LREAL = Auto
NBANDS = 358
ISMEAR = 0
SIGMA = 0.1
NELECT = 659.0
METAGGA = R2SCAN
ICORELEVEL = 2
CLNT = 2
CLN = 3
CLL = 2
CLZ = 1

       N       E                     dE             d eps       ncg     rms          rms(c)
DAV:  17    -0.990903040846E+03    0.83114E-04   -0.11538E-03 15582   0.116E-01    0.109E-01
DAV:  18    -0.990903040592E+03    0.25428E-06   -0.47914E-04 14144   0.848E-02
   1 F= -.99090304E+03 E0= -.99076546E+03  d E =-.275169E+00
the core state eigenenergies are
  57-  1s -29114.3405  2s  -4411.0989  2p  -3964.9046  3s   -853.3083  3p   -706.2843
       3d   -480.0192  4s   -130.5226  4p    -85.5997

       N       E                     dE             d eps       ncg     rms          rms(c)
DAV:  15    -0.123914365494E+04   -0.73519E-05   -0.73079E-04 14938   0.860E-02    0.535E-02
DAV:  16    -0.123914364181E+04    0.13129E-04   -0.34439E-05  7604   0.412E-02
   1 F= -.12391436E+04 E0= -.12390068E+04  d E =-.273744E+00
```

VASP's list of core levels for the supercell without the hole has it at -480.0192 eV, and that run has its Fermi level at 6.4966 eV. So the hole adds (-1239.007) − (-990.765) + (-480.019) − (6.497) = -734.757 eV to the level's depth.

| Site | Depth (eV) | Hole taken from | What it adds (eV) | Sum (eV) |
| --- | --- | --- | --- | --- |
| V1 | 512.778 | V4 | -801.385 | -288.606 |
| V2 | 513.001 | V2 | -801.447 | -288.446 |
| V3 | 512.637 | V4 | -801.385 | -288.747 |
| V4 | 512.780 | V4 | -801.385 | -288.605 |
| V5 | 512.876 | V4 | -801.385 | -288.509 |
| Sn1 | 486.507 | Sn1 | -734.757 | -248.250 |

### Shifts

The mean of V's sums in V, weighted by atoms, is -288.792 eV. So V1's line lies at -288.826 − (-288.792) = -0.03 eV from it. The column without the hole is the same difference of the depths alone, and the error bar is how much that changes in LAK.

| Element | Reference | Mean of its sums (eV) |
| --- | --- | --- |
| V | V | -288.792 |
| Sn | Ac3Sn5 | -248.042 |
| Ac | Ac3Sn5 | -48.417 |

| Line | Phase | Site | Atoms | Reference | Shift (eV) | That shell's level, without the hole (eV) | Own hole |
| --- | --- | --- | --- | --- | --- | --- | --- |
| V 2p | F1-1 | V1 | 2 | V | -0.03 ± 0.03 | +0.22 | yes |
| V 2p | F1-1 | V2 | 2 | V | +0.30 ± 0.03 | +0.32 | no |
| V 2p | F1-1 | V3 | 2 | V | +0.20 ± 0.14 | +0.22 | no |
| V 2p | F1-1 | V4 | 1 | V | +0.22 ± 0.06 | +0.23 | yes |
| V 2p | F1-1 | V5 | 2 | V | +0.22 ± 0.09 | +0.48 | no |
| V 2p | V7Sn | V1 | 2 | V | +0.19 ± 0.04 | +0.18 | no |
| V 2p | V7Sn | V2 | 4 | V | +0.35 ± 0.01 | +0.40 | yes |
| V 2p | V7Sn | V3 | 2 | V | +0.04 ± 0.02 | +0.04 | no |
| V 2p | V7Sn | V4 | 2 | V | +0.19 ± 0.03 | +0.18 | yes |
| V 2p | V7Sn | V5 | 4 | V | +0.28 ± <0.01 | +0.27 | no |
| Sn 3d | F1-1 | Sn1 | 2 | Ac3Sn5 | -0.59 ± 0.04 | -0.74 | yes |
| Sn 3d | F1-2 | Sn1 | 2 | Ac3Sn5 | -0.55 ± 0.02 | -0.69 | yes |
| Sn 3d | F1-2 | Sn2 | 2 | Ac3Sn5 | -0.55 ± 0.03 | -0.68 | no |
| Sn 3d | F1-2 | Sn3 | 2 | Ac3Sn5 | -0.60 ± 0.04 | -0.73 | no |
| Sn 3d | Ac3Sn5 | Sn1 | 2 | Ac3Sn5 | -0.01 ± 0.01 | -0.01 | yes |
| Sn 3d | Ac3Sn5 | Sn2 | 4 | Ac3Sn5 | +0.03 ± 0.01 | +0.03 | no |
| Sn 3d | Ac3Sn5 | Sn3 | 4 | Ac3Sn5 | -0.03 ± 0.01 | -0.03 | yes |
| Sn 3d | V7Sn | Sn1 | 2 | Ac3Sn5 | -0.21 ± 0.16 | -0.39 | yes |
| Ac 4f | F1-1 | Ac1 | 1 | Ac3Sn5 | -0.29 ± <0.01 | -0.46 | yes |
| Ac 4f | F1-2 | Ac1 | 2 | Ac3Sn5 | -0.19 ± 0.02 | -0.35 | no |
| Ac 4f | F1-2 | Ac2 | 1 | Ac3Sn5 | -0.28 ± <0.01 | -0.45 | yes |
| Ac 4f | Ac3Sn5 | Ac1 | 2 | Ac3Sn5 | -0.12 ± <0.01 | -0.16 | yes |
| Ac 4f | Ac3Sn5 | Ac2 | 4 | Ac3Sn5 | +0.06 ± <0.01 | +0.08 | yes |

The spacing of two elements' lines needs no valence top, and no correction for images while both holes stay compact, so its change from a competing phase is the surer mark. Its error bar is how much the same change, taken from the depths alone, differs in LAK.

| Lines | Phase | Competing phase | Difference of the mean sums (eV) | The same in the competing phase (eV) | Change (eV) |
| --- | --- | --- | --- | --- | --- |
| Sn 3d − V 2p | F1-1 | V7Sn | 39.981 | 40.303 | -0.32 ± 0.06 |
| Ac 4f − Sn 3d | F1-1 | Ac3Sn5 | 199.923 | 199.625 | +0.30 ± 0.04 |
| Ac 4f − Sn 3d | F1-2 | Ac3Sn5 | 199.973 | 199.625 | +0.35 ± 0.04 |

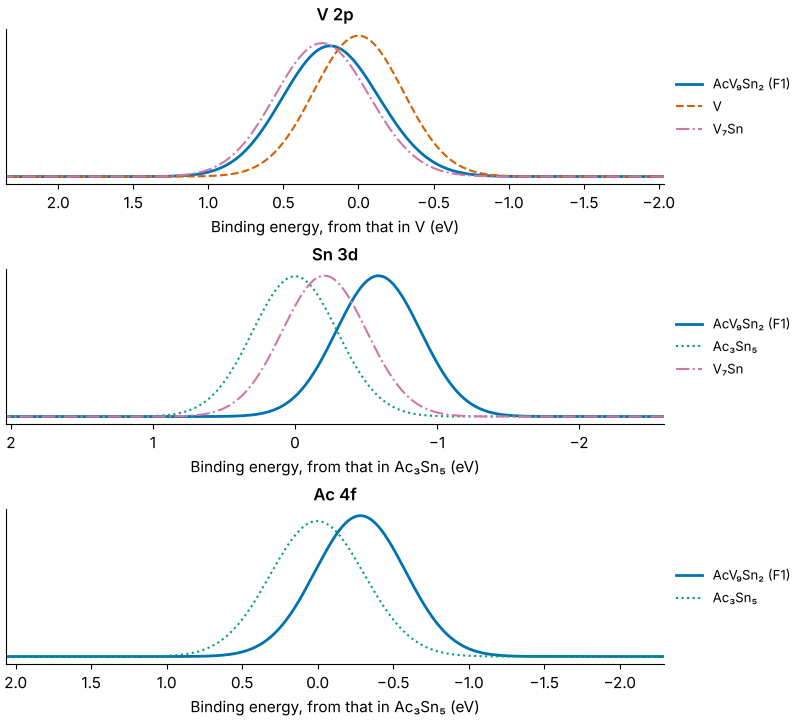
The core-level photoemission lines of AcV9Sn2 (F1) and of its competing phases, with a core hole, in r²SCAN. Each crystal's energies are counted from its own valence top, or Fermi level if it has no gap, so unless both are metals, an offset between two crystals' lines includes the difference between those zeros. Each panel's zero is the mean line of the phase that its axis names. Lines are drawn 0.7 eV wide, without spin–orbit partners or satellites.

Each is the whole time from the start to the converged result. Like runs can differ several times over from one machine to another.

```
```

Further known sources of error: the choice of spin order or orbital filling.

## Valence photoemission of AcV9Sn2, polymorph F1

An X-ray ejects a valence electron from close to a nucleus, where its orbital is much as in the free atom. So the spectrum is the density of filled states, with each element's s, p, d and f parts weighted by that atomic shell's cross-section: I(E) = Σ (σ/s) × D(E), with s the share that is explained below. The weights fall at different rates as the photons harden, so two photon energies tell the orbitals apart.

The states are from r²SCAN, at a cutoff of 500 eV, on the structure that r²SCAN+rVV10 relaxed, and are repeated in LAK, a meta-GGA of another design, for an error bar. Their energies are Kohn–Sham levels, which put localised bands at too small a binding energy. Spin–orbit splitting, satellites, lifetimes and the angle of emission are left out. Spectra are broadened to 0.6 eV at half height.

A cross-section is for a whole electron, while D(E) counts only the part of each state that lies inside the atoms' spheres. So each cross-section is divided by the share of the free atom's orbital that lies inside the same sphere. That is rough where the share is small, as for a cation's empty outer shells.

Nothing bound by more than 34 eV is shown, nor these shells, which lie near that limit or are frozen in the core: Ac 6s.

Orderings of polymorph F1: F1-1, P-3m1, 12 atoms, standing for orderings with 86% of the polymorph's weight at 300 K; F1-2, P-3m1, 36 atoms, standing for orderings with 14% of the polymorph's weight at 300 K. Taken as metals: AcV9Sn2, V, Ac3Sn5, V7Sn.

Spins in F1-1 are collinear and opposed, as relaxed, which need not be the lowest order; in F1-2 are collinear and opposed, as relaxed, which need not be the lowest order. No phase here has a Hubbard U.

For reference, V, Ac3Sn5 and V7Sn are relaxed in the same way and put through the same calculation. They made up the lowest mixture of competing phases at 0 K in the learned potential of the structure search. DFT may favour another mixture, so a sample that split could hold other phases, with other spectra.

The cross-sections are calculated for free atoms in their ground configurations, in the Hartree–Fock–Slater model, without relativity. For each electron of a shell l they are σ = (4π²αω/3)[l R(l − 1)² + (l + 1) R(l + 1)²]/(2l + 1), with R the radial dipole integral to the continuum. Each orbital is given the cross-section of the element's outermost shell of that kind. Where the filled s or p shell beneath is in the valence too, states within 6 eV of that deep band's peak are given the deep shell's cross-section instead. A d or f part with no such shell in the valence is mostly the neighbours' tails, and gets no weight.

| Shell | Level in the free atom (eV) | Barns per electron at 1.5 keV | Barns per electron at 6 keV | Radius set for the sphere (Å) | Share inside it |
| --- | --- | --- | --- | --- | --- |
| V 4s | -6.6 | 262 | 11.9 | 1.45 | 0.361 |
| V 4p | -3.5 | 66.4 | 1 | 1.45 | 0.122 |
| V 3d | -9.8 | 137 | 0.454 | 1.45 | 0.957 |
| Sn 5s | -12.5 | 621 | 42.6 | 1.39 | 0.665 |
| Sn 5p | -6.0 | 393 | 17.3 | 1.39 | 0.398 |
| Sn 4d | -34.4 | 3640 | 48 | 1.39 | 0.995 |
| Ac 7p | -2.8 | 71 | 5.37 | 1.45 | 0.0282 |
| Ac 6p | -23.9 | 1190 | 90.4 | 1.45 | 0.885 |
| Ac 6d | -5.9 | 673 | 31.3 | 1.45 | 0.525 |
| Ac 7s | -4.6 | 155 | 12 | 1.45 | 0.0738 |
| Ac 5f | -11.2 | 3000 | 34.5 | 1.45 | 0.962 |

### AcV9Sn2, polymorph F1, ordering F1-1

In r²SCAN, on a 10×10×3 mesh, the Fermi level is at 8.2028 eV. The settings and the last cycles are below, and then, as a sample of VASP's projections, those of the highest filled band of spin up at the first k-point. The atoms are 9 V, 2 Sn, 1 Ac, in that order.

```
ENCUT = 500
ISMEAR = 0
SIGMA = 0.1
ISPIN = 2
METAGGA = R2SCAN
LORBIT = 1
RWIGS = 1.45 1.39 1.45

       N       E                     dE             d eps       ncg     rms          rms(c)
DAV:  36    -0.264906203188E+03    0.14992E-04   -0.17208E-04 14792   0.144E-01    0.591E-02
DAV:  37    -0.264906203536E+03   -0.34739E-06   -0.82184E-05 12544   0.113E-01
   1 F= -.26490620E+03 E0= -.26488737E+03  d E =-.376726E-01  mag=     2.7296

band    78 # energy    7.83595517 # occ.  0.99999989
ion      s     py     pz     px    dxy    dyz    dz2    dxz  x2-y2  fy3x2   fxyz   fyz2    fz3   fxz2   fzx2    fx3    tot
    1  0.000  0.003  0.000  0.014  0.027  0.023  0.000  0.094  0.007  0.000  0.000  0.000  0.000  0.000  0.000  0.000  0.168
    2  0.000  0.000  0.000  0.000  0.000  0.001  0.000  0.005  0.000  0.000  0.000  0.000  0.000  0.000  0.000  0.000  0.008
    3  0.000  0.000  0.000  0.000  0.034  0.002  0.000  0.009  0.008  0.000  0.000  0.000  0.000  0.001  0.000  0.000  0.055
    4  0.000  0.000  0.000  0.000  0.034  0.002  0.000  0.009  0.008  0.000  0.000  0.000  0.000  0.001  0.000  0.000  0.055
    5  0.000  0.000  0.000  0.000  0.000  0.001  0.000  0.005  0.000  0.000  0.000  0.000  0.000  0.000  0.000  0.000  0.008
    6  0.000  0.003  0.000  0.014  0.027  0.023  0.000  0.094  0.007  0.000  0.000  0.000  0.000  0.000  0.000  0.000  0.168
    7  0.000  0.000  0.000  0.000  0.029  0.017  0.000  0.070  0.007  0.000  0.000  0.000  0.000  0.000  0.000  0.000  0.123
    8  0.000  0.001  0.000  0.003  0.048  0.005  0.000  0.019  0.012  0.000  0.001  0.000  0.000  0.001  0.000  0.000  0.088
    9  0.000  0.001  0.000  0.003  0.048  0.005  0.000  0.019  0.012  0.000  0.001  0.000  0.000  0.001  0.000  0.000  0.088
   10  0.000  0.003  0.000  0.014  0.004  0.000  0.000  0.000  0.001  0.000  0.000  0.000  0.000  0.000  0.000  0.000  0.022
   11  0.000  0.003  0.000  0.014  0.004  0.000  0.000  0.000  0.001  0.000  0.000  0.000  0.000  0.000  0.000  0.000  0.022
   12  0.000  0.000  0.000  0.000  0.015  0.000  0.000  0.000  0.004  0.000  0.000  0.000  0.000  0.000  0.000  0.000  0.018
tot    0.000  0.016  0.000  0.063  0.270  0.079  0.000  0.322  0.066  0.000  0.002  0.001  0.000  0.003  0.001  0.000  0.824
```

In LAK, on a 10×10×3 mesh, the Fermi level is at 8.5295 eV. The settings and the last cycles are below, and then, as a sample of VASP's projections, those of the highest filled band of spin up at the first k-point. The atoms are 9 V, 2 Sn, 1 Ac, in that order.

```
ENCUT = 500
ISMEAR = 0
SIGMA = 0.1
ISPIN = 2
METAGGA = LAK
LORBIT = 1
RWIGS = 1.45 1.39 1.45

       N       E                     dE             d eps       ncg     rms          rms(c)
DAV:  36     0.816548954410E+02   -0.36671E-04   -0.15002E-04 12168   0.942E-02    0.611E-02
DAV:  37     0.816548909584E+02   -0.44826E-05   -0.88397E-05 11992   0.101E-01
   1 F= 0.81654891E+02 E0= 0.81672155E+02  d E =-.345284E-01  mag=     3.2049

band    78 # energy    7.98743164 # occ.  1.00000000
ion      s     py     pz     px    dxy    dyz    dz2    dxz  x2-y2  fy3x2   fxyz   fyz2    fz3   fxz2   fzx2    fx3    tot
    1  0.000  0.004  0.000  0.013  0.018  0.029  0.000  0.108  0.005  0.000  0.000  0.000  0.000  0.000  0.000  0.000  0.177
    2  0.000  0.000  0.000  0.001  0.001  0.002  0.000  0.006  0.000  0.000  0.000  0.000  0.000  0.000  0.000  0.000  0.011
    3  0.000  0.000  0.000  0.000  0.035  0.002  0.000  0.008  0.009  0.000  0.000  0.000  0.000  0.001  0.000  0.000  0.056
    4  0.000  0.000  0.000  0.000  0.035  0.002  0.000  0.008  0.009  0.000  0.000  0.000  0.000  0.001  0.000  0.000  0.056
    5  0.000  0.000  0.000  0.001  0.001  0.002  0.000  0.006  0.000  0.000  0.000  0.000  0.000  0.000  0.000  0.000  0.011
    6  0.000  0.004  0.000  0.013  0.018  0.029  0.000  0.108  0.005  0.000  0.000  0.000  0.000  0.000  0.000  0.000  0.177
    7  0.000  0.000  0.000  0.000  0.018  0.017  0.000  0.065  0.005  0.000  0.000  0.000  0.000  0.000  0.000  0.000  0.105
    8  0.000  0.000  0.000  0.002  0.043  0.005  0.000  0.019  0.011  0.000  0.001  0.000  0.000  0.001  0.000  0.000  0.083
    9  0.000  0.000  0.000  0.002  0.043  0.005  0.000  0.019  0.011  0.000  0.001  0.000  0.000  0.001  0.000  0.000  0.083
   10  0.000  0.004  0.000  0.015  0.004  0.000  0.000  0.000  0.001  0.000  0.000  0.000  0.000  0.000  0.000  0.000  0.024
   11  0.000  0.004  0.000  0.015  0.004  0.000  0.000  0.000  0.001  0.000  0.000  0.000  0.000  0.000  0.000  0.000  0.024
   12  0.000  0.000  0.000  0.000  0.013  0.000  0.000  0.000  0.003  0.000  0.000  0.000  0.000  0.000  0.000  0.000  0.016
tot    0.000  0.016  0.000  0.062  0.231  0.093  0.000  0.349  0.062  0.000  0.002  0.001  0.000  0.004  0.001  0.000  0.821
```

The filled states of r²SCAN, per eV and atom, summed from VASP's projections with a Gaussian of standard deviation 0.15 eV, and the two spectra in barns per eV and atom, are below. Rows with next to no filled states are left out.

| Binding energy (eV) | V s | V p | V d | V f | Sn s | Sn p | Sn d | Ac p | Ac d | At 1.5 keV | At 6 keV |
| --- | --- | --- | --- | --- | --- | --- | --- | --- | --- | --- | --- |
| -0.4 | 0.000 | 0.000 | 0.004 | 0.000 | 0.000 | 0.000 | 0.000 | 0.000 | 0.000 | 8.97 | 0.149 |
| -0.2 | 0.001 | 0.005 | 0.050 | 0.001 | 0.000 | 0.001 | 0.000 | 0.000 | 0.001 | 32.8 | 0.545 |
| 0.0 | 0.004 | 0.025 | 0.228 | 0.004 | 0.000 | 0.006 | 0.001 | 0.000 | 0.004 | 80.1 | 1.34 |
| 0.2 | 0.007 | 0.059 | 0.498 | 0.009 | 0.001 | 0.015 | 0.003 | 0.001 | 0.010 | 139 | 2.38 |
| 0.4 | 0.008 | 0.080 | 0.608 | 0.011 | 0.001 | 0.021 | 0.004 | 0.001 | 0.013 | 192 | 3.38 |
| 0.6 | 0.010 | 0.108 | 0.686 | 0.013 | 0.001 | 0.028 | 0.004 | 0.002 | 0.014 | 235 | 4.27 |
| 0.8 | 0.012 | 0.123 | 0.846 | 0.015 | 0.001 | 0.034 | 0.004 | 0.004 | 0.013 | 272 | 5.01 |
| 1.0 | 0.014 | 0.127 | 0.946 | 0.015 | 0.002 | 0.040 | 0.004 | 0.004 | 0.011 | 303 | 5.59 |
| 1.2 | 0.018 | 0.146 | 1.143 | 0.015 | 0.002 | 0.048 | 0.003 | 0.005 | 0.010 | 324 | 5.94 |
| 1.4 | 0.019 | 0.139 | 1.133 | 0.013 | 0.002 | 0.043 | 0.003 | 0.004 | 0.009 | 321 | 5.98 |
| 1.6 | 0.019 | 0.108 | 0.948 | 0.010 | 0.002 | 0.044 | 0.003 | 0.005 | 0.007 | 301 | 6.12 |
| 1.8 | 0.019 | 0.089 | 0.752 | 0.009 | 0.003 | 0.065 | 0.002 | 0.006 | 0.009 | 287 | 6.67 |
| 2.0 | 0.025 | 0.085 | 0.685 | 0.008 | 0.003 | 0.086 | 0.002 | 0.006 | 0.013 | 281 | 7.11 |
| 2.2 | 0.034 | 0.078 | 0.628 | 0.007 | 0.002 | 0.076 | 0.002 | 0.004 | 0.010 | 268 | 6.91 |
| 2.4 | 0.048 | 0.078 | 0.610 | 0.006 | 0.001 | 0.055 | 0.002 | 0.003 | 0.005 | 251 | 6.41 |
| 2.6 | 0.064 | 0.077 | 0.564 | 0.005 | 0.002 | 0.044 | 0.002 | 0.003 | 0.004 | 239 | 6.2 |
| 2.8 | 0.080 | 0.073 | 0.485 | 0.004 | 0.003 | 0.042 | 0.002 | 0.003 | 0.003 | 231 | 6.37 |
| 3.0 | 0.095 | 0.065 | 0.412 | 0.003 | 0.003 | 0.040 | 0.002 | 0.003 | 0.003 | 221 | 6.64 |
| 3.2 | 0.101 | 0.051 | 0.300 | 0.002 | 0.005 | 0.038 | 0.002 | 0.003 | 0.003 | 209 | 6.83 |
| 3.4 | 0.103 | 0.048 | 0.219 | 0.001 | 0.005 | 0.043 | 0.001 | 0.003 | 0.003 | 195 | 6.84 |
| 3.6 | 0.095 | 0.045 | 0.147 | 0.001 | 0.005 | 0.042 | 0.001 | 0.003 | 0.003 | 176 | 6.52 |
| 3.8 | 0.086 | 0.038 | 0.089 | 0.001 | 0.004 | 0.035 | 0.001 | 0.002 | 0.002 | 157 | 6.03 |
| 4.0 | 0.088 | 0.033 | 0.059 | 0.000 | 0.006 | 0.029 | 0.001 | 0.002 | 0.002 | 144 | 5.77 |
| 4.2 | 0.100 | 0.032 | 0.048 | 0.000 | 0.010 | 0.028 | 0.001 | 0.002 | 0.002 | 136 | 5.59 |
| 4.4 | 0.090 | 0.028 | 0.034 | 0.000 | 0.008 | 0.023 | 0.001 | 0.001 | 0.002 | 120 | 4.99 |
| 4.6 | 0.071 | 0.022 | 0.019 | 0.000 | 0.005 | 0.015 | 0.000 | 0.001 | 0.001 | 94.4 | 3.96 |
| 4.8 | 0.053 | 0.015 | 0.010 | 0.000 | 0.004 | 0.008 | 0.000 | 0.000 | 0.001 | 69.8 | 2.95 |
| 5.0 | 0.048 | 0.013 | 0.007 | 0.000 | 0.004 | 0.003 | 0.000 | 0.000 | 0.000 | 51.8 | 2.2 |
| 5.2 | 0.034 | 0.008 | 0.004 | 0.000 | 0.003 | 0.001 | 0.000 | 0.000 | 0.000 | 40.5 | 1.74 |
| 5.4 | 0.035 | 0.007 | 0.003 | 0.000 | 0.003 | 0.001 | 0.000 | 0.000 | 0.000 | 35.1 | 1.54 |
| 5.6 | 0.034 | 0.006 | 0.002 | 0.000 | 0.003 | 0.001 | 0.000 | 0.000 | 0.000 | 32.6 | 1.46 |
| 5.8 | 0.032 | 0.005 | 0.001 | 0.000 | 0.003 | 0.000 | 0.000 | 0.000 | 0.000 | 29.3 | 1.33 |
| 6.0 | 0.028 | 0.004 | 0.001 | 0.000 | 0.003 | 0.000 | 0.000 | 0.000 | 0.000 | 23.4 | 1.07 |
| 6.2 | 0.015 | 0.002 | 0.000 | 0.000 | 0.002 | 0.000 | 0.000 | 0.000 | 0.000 | 14.6 | 0.672 |
| 6.4 | 0.003 | 0.000 | 0.000 | 0.000 | 0.000 | 0.000 | 0.000 | 0.000 | 0.000 | 6.37 | 0.295 |
| 7.2 | 0.000 | 0.000 | 0.001 | 0.000 | 0.004 | 0.000 | 0.000 | 0.000 | 0.000 | 22.7 | 1.43 |
| 7.4 | 0.003 | 0.005 | 0.005 | 0.000 | 0.040 | 0.001 | 0.000 | 0.002 | 0.000 | 64.7 | 4.08 |
| 7.6 | 0.010 | 0.014 | 0.015 | 0.000 | 0.113 | 0.002 | 0.000 | 0.004 | 0.001 | 119 | 7.49 |
| 7.8 | 0.016 | 0.017 | 0.016 | 0.001 | 0.146 | 0.002 | 0.000 | 0.004 | 0.002 | 154 | 9.67 |
| 8.0 | 0.022 | 0.016 | 0.013 | 0.001 | 0.136 | 0.002 | 0.000 | 0.004 | 0.002 | 154 | 9.64 |
| 8.2 | 0.023 | 0.010 | 0.007 | 0.000 | 0.094 | 0.002 | 0.000 | 0.004 | 0.001 | 130 | 8.1 |
| 8.4 | 0.025 | 0.007 | 0.004 | 0.000 | 0.070 | 0.002 | 0.000 | 0.004 | 0.000 | 99.8 | 6.22 |
| 8.6 | 0.020 | 0.004 | 0.002 | 0.000 | 0.047 | 0.001 | 0.000 | 0.003 | 0.000 | 71.3 | 4.44 |
| 8.8 | 0.012 | 0.002 | 0.001 | 0.000 | 0.029 | 0.001 | 0.000 | 0.001 | 0.000 | 46.6 | 2.89 |
| 9.0 | 0.008 | 0.001 | 0.001 | 0.000 | 0.019 | 0.000 | 0.000 | 0.000 | 0.000 | 28.1 | 1.74 |
| 9.2 | 0.004 | 0.001 | 0.000 | 0.000 | 0.010 | 0.000 | 0.000 | 0.000 | 0.000 | 14.8 | 0.919 |
| 9.4 | 0.001 | 0.000 | 0.000 | 0.000 | 0.002 | 0.000 | 0.000 | 0.000 | 0.000 | 5.89 | 0.365 |
| 15.2 | 0.000 | 0.000 | 0.000 | 0.000 | 0.000 | 0.000 | 0.000 | 0.018 | 0.000 | 135 | 10.2 |
| 15.4 | 0.000 | 0.000 | 0.000 | 0.000 | 0.000 | 0.000 | 0.001 | 0.208 | 0.000 | 387 | 29.1 |
| 15.6 | 0.000 | 0.000 | 0.000 | 0.000 | 0.001 | 0.001 | 0.003 | 0.645 | 0.000 | 667 | 50.2 |
| 15.8 | 0.000 | 0.000 | 0.000 | 0.000 | 0.003 | 0.002 | 0.002 | 0.688 | 0.000 | 716 | 53.9 |
| 16.0 | 0.000 | 0.000 | 0.000 | 0.000 | 0.003 | 0.001 | 0.001 | 0.351 | 0.000 | 491 | 37 |
| 16.2 | 0.000 | 0.000 | 0.000 | 0.000 | 0.001 | 0.000 | 0.000 | 0.075 | 0.000 | 217 | 16.4 |
| 16.4 | 0.000 | 0.000 | 0.000 | 0.000 | 0.000 | 0.000 | 0.000 | 0.004 | 0.000 | 60.6 | 4.57 |
| 20.8 | 0.000 | 0.000 | 0.000 | 0.000 | 0.000 | 0.000 | 0.002 | 0.000 | 0.000 | 662 | 8.72 |
| 21.0 | 0.000 | 0.000 | 0.000 | 0.000 | 0.000 | 0.000 | 0.162 | 0.000 | 0.000 | 2940 | 38.8 |
| 21.2 | 0.000 | 0.001 | 0.001 | 0.000 | 0.000 | 0.000 | 1.987 | 0.001 | 0.000 | 7110 | 93.6 |
| 21.4 | 0.001 | 0.002 | 0.002 | 0.000 | 0.000 | 0.000 | 4.280 | 0.001 | 0.000 | 9310 | 123 |
| 21.6 | 0.000 | 0.001 | 0.001 | 0.000 | 0.000 | 0.000 | 1.618 | 0.001 | 0.000 | 6610 | 87.1 |
| 21.8 | 0.000 | 0.000 | 0.000 | 0.000 | 0.000 | 0.000 | 0.107 | 0.000 | 0.000 | 2550 | 33.6 |
| 22.0 | 0.000 | 0.000 | 0.000 | 0.000 | 0.000 | 0.000 | 0.001 | 0.000 | 0.000 | 533 | 7.03 |

The peaks at 1.5 keV are below. A peak's place in LAK is the energy that has the same share of the electrons above it.

| Phase | Binding energy (eV) | In LAK (eV) | Height (b/eV per atom) | Made of |
| --- | --- | --- | --- | --- |
| F1-1 | 1.3 ± 0.2 | 1.5 | 326 | V d 47%, V p 22%, Sn p 14% |
| F1-1 | 7.9 ± 0.2 | 8.1 | 158 | Sn s 75% |
| F1-1 | 15.7 ± <0.1 | 15.7 | 732 | Ac p 99% |
| F1-1 | 21.4 ± 0.2 | 21.6 | 9310 | Sn d 100% |

### AcV9Sn2, polymorph F1, ordering F1-2

In r²SCAN, on a 10×10×1 mesh, the Fermi level is at 8.2448 eV. The settings and the last cycles are below, and then, as a sample of VASP's projections, those of the highest filled band of spin up at the first k-point. The atoms are 27 V, 6 Sn, 3 Ac, in that order.

```
ENCUT = 500
ISMEAR = 0
SIGMA = 0.1
ISPIN = 2
METAGGA = R2SCAN
LORBIT = 1
RWIGS = 1.45 1.39 1.45

       N       E                     dE             d eps       ncg     rms          rms(c)
DAV:  48    -0.794658025013E+03   -0.55112E-04   -0.31525E-04 14520   0.114E-01    0.800E-02
DAV:  49    -0.794658030288E+03   -0.52754E-05   -0.16500E-04 13254   0.109E-01
   1 F= -.79465803E+03 E0= -.79459956E+03  d E =-.116943E+00  mag=     7.3898

band   234 # energy    7.96578615 # occ.  0.99996033
ion      s     py     pz     px    dxy    dyz    dz2    dxz  x2-y2  fy3x2   fxyz   fyz2    fz3   fxz2   fzx2    fx3    tot
    1  0.000  0.001  0.000  0.002  0.002  0.004  0.000  0.014  0.001  0.000  0.000  0.000  0.000  0.000  0.000  0.000  0.024
    2  0.000  0.000  0.000  0.000  0.024  0.002  0.000  0.006  0.007  0.000  0.000  0.000  0.000  0.001  0.000  0.000  0.041
    3  0.000  0.000  0.000  0.000  0.007  0.001  0.000  0.003  0.002  0.000  0.000  0.000  0.000  0.000  0.000  0.000  0.014
    4  0.000  0.003  0.000  0.010  0.013  0.019  0.000  0.066  0.004  0.000  0.000  0.000  0.000  0.000  0.000  0.000  0.115
    5  0.000  0.000  0.000  0.000  0.001  0.001  0.000  0.005  0.000  0.000  0.000  0.000  0.000  0.000  0.000  0.000  0.008
    6  0.000  0.000  0.000  0.000  0.001  0.001  0.000  0.004  0.000  0.000  0.000  0.000  0.000  0.000  0.000  0.000  0.006
    7  0.000  0.000  0.000  0.000  0.023  0.014  0.000  0.048  0.007  0.000  0.000  0.000  0.000  0.000  0.000  0.000  0.092
    8  0.000  0.000  0.000  0.000  0.013  0.002  0.000  0.006  0.004  0.000  0.000  0.000  0.000  0.000  0.000  0.000  0.024
    9  0.000  0.000  0.000  0.001  0.036  0.004  0.000  0.013  0.011  0.000  0.000  0.000  0.000  0.000  0.000  0.000  0.067
   10  0.000  0.000  0.000  0.001  0.005  0.000  0.000  0.001  0.001  0.000  0.000  0.000  0.000  0.000  0.000  0.000  0.008
   11  0.000  0.000  0.000  0.000  0.004  0.000  0.000  0.000  0.001  0.000  0.000  0.000  0.000  0.000  0.000  0.000  0.007
   12  0.000  0.000  0.000  0.000  0.004  0.000  0.000  0.000  0.001  0.000  0.000  0.000  0.000  0.000  0.000  0.000  0.007
   13  0.000  0.001  0.000  0.002  0.004  0.004  0.000  0.015  0.001  0.000  0.000  0.000  0.000  0.000  0.000  0.000  0.026
   14  0.000  0.000  0.000  0.000  0.000  0.000  0.000  0.000  0.000  0.000  0.000  0.000  0.000  0.000  0.000  0.000  0.000
   15  0.000  0.000  0.000  0.000  0.000  0.000  0.000  0.000  0.000  0.000  0.000  0.000  0.000  0.000  0.000  0.000  0.000
   16  0.000  0.000  0.000  0.000  0.005  0.003  0.000  0.011  0.001  0.000  0.000  0.000  0.000  0.000  0.000  0.000  0.021
   17  0.000  0.001  0.000  0.002  0.004  0.004  0.000  0.015  0.001  0.000  0.000  0.000  0.000  0.000  0.000  0.000  0.026
   18  0.000  0.000  0.000  0.001  0.005  0.000  0.000  0.001  0.001  0.000  0.000  0.000  0.000  0.000  0.000  0.000  0.008
   19  0.000  0.000  0.000  0.000  0.001  0.001  0.000  0.004  0.000  0.000  0.000  0.000  0.000  0.000  0.000  0.000  0.006
   20  0.000  0.000  0.000  0.000  0.001  0.001  0.000  0.005  0.000  0.000  0.000  0.000  0.000  0.000  0.000  0.000  0.008
   21  0.000  0.003  0.000  0.010  0.013  0.019  0.000  0.066  0.004  0.000  0.000  0.000  0.000  0.000  0.000  0.000  0.115
   22  0.000  0.000  0.000  0.000  0.007  0.001  0.000  0.003  0.002  0.000  0.000  0.000  0.000  0.000  0.000  0.000  0.014
   23  0.000  0.000  0.000  0.000  0.024  0.002  0.000  0.006  0.007  0.000  0.000  0.000  0.000  0.001  0.000  0.000  0.041
   24  0.000  0.001  0.000  0.002  0.002  0.004  0.000  0.014  0.001  0.000  0.000  0.000  0.000  0.000  0.000  0.000  0.024
   25  0.000  0.000  0.000  0.000  0.005  0.003  0.000  0.011  0.001  0.000  0.000  0.000  0.000  0.000  0.000  0.000  0.021
   26  0.000  0.000  0.000  0.001  0.036  0.004  0.000  0.013  0.011  0.000  0.000  0.000  0.000  0.000  0.000  0.000  0.067
   27  0.000  0.000  0.000  0.000  0.013  0.002  0.000  0.006  0.004  0.000  0.000  0.000  0.000  0.000  0.000  0.000  0.024
   28  0.000  0.000  0.000  0.001  0.001  0.000  0.000  0.000  0.000  0.000  0.000  0.000  0.000  0.000  0.000  0.000  0.002
   29  0.000  0.002  0.000  0.008  0.002  0.000  0.000  0.000  0.001  0.000  0.000  0.000  0.000  0.000  0.000  0.000  0.014
   30  0.000  0.001  0.000  0.002  0.000  0.000  0.000  0.000  0.000  0.000  0.000  0.000  0.000  0.000  0.000  0.000  0.004
   31  0.000  0.001  0.000  0.002  0.000  0.000  0.000  0.000  0.000  0.000  0.000  0.000  0.000  0.000  0.000  0.000  0.004
   32  0.000  0.002  0.000  0.008  0.002  0.000  0.000  0.000  0.001  0.000  0.000  0.000  0.000  0.000  0.000  0.000  0.014
   33  0.000  0.000  0.000  0.001  0.001  0.000  0.000  0.000  0.000  0.000  0.000  0.000  0.000  0.000  0.000  0.000  0.002
   34  0.000  0.000  0.000  0.000  0.001  0.000  0.000  0.000  0.000  0.000  0.001  0.000  0.000  0.000  0.000  0.000  0.003
   35  0.000  0.000  0.000  0.000  0.003  0.000  0.000  0.000  0.001  0.000  0.000  0.000  0.000  0.000  0.000  0.000  0.003
   36  0.000  0.000  0.000  0.000  0.001  0.000  0.000  0.000  0.000  0.000  0.001  0.000  0.000  0.000  0.000  0.000  0.003
tot    0.000  0.016  0.000  0.056  0.261  0.100  0.000  0.338  0.077  0.000  0.004  0.001  0.000  0.004  0.001  0.000  0.858
```

In LAK, on a 10×10×1 mesh, the Fermi level is at 8.5784 eV. The settings and the last cycles are below, and then, as a sample of VASP's projections, those of the highest filled band of spin up at the first k-point. The atoms are 27 V, 6 Sn, 3 Ac, in that order.

```
ENCUT = 500
ISMEAR = 0
SIGMA = 0.1
ISPIN = 2
METAGGA = LAK
LORBIT = 1
RWIGS = 1.45 1.39 1.45

       N       E                     dE             d eps       ncg     rms          rms(c)
DAV:  43     0.245074904188E+03   -0.92413E-04   -0.34669E-04 12945   0.922E-02    0.441E-02
DAV:  44     0.245074869400E+03   -0.34787E-04   -0.25500E-04 13362   0.986E-02
   1 F= 0.24507487E+03 E0= 0.24513480E+03  d E =-.119851E+00  mag=     8.8349

band   234 # energy    8.12210672 # occ.  1.00000000
ion      s     py     pz     px    dxy    dyz    dz2    dxz  x2-y2  fy3x2   fxyz   fyz2    fz3   fxz2   fzx2    fx3    tot
    1  0.000  0.001  0.000  0.002  0.001  0.006  0.000  0.018  0.000  0.000  0.000  0.000  0.000  0.000  0.000  0.000  0.029
    2  0.000  0.000  0.000  0.000  0.025  0.002  0.000  0.006  0.008  0.000  0.000  0.000  0.000  0.001  0.000  0.000  0.042
    3  0.000  0.000  0.000  0.000  0.007  0.001  0.000  0.003  0.002  0.000  0.000  0.000  0.000  0.000  0.000  0.000  0.013
    4  0.000  0.003  0.000  0.009  0.008  0.025  0.000  0.077  0.003  0.000  0.000  0.000  0.000  0.000  0.000  0.000  0.126
    5  0.000  0.000  0.000  0.000  0.001  0.002  0.000  0.006  0.000  0.000  0.000  0.000  0.000  0.000  0.000  0.000  0.009
    6  0.000  0.000  0.000  0.000  0.001  0.001  0.000  0.003  0.000  0.000  0.000  0.000  0.000  0.000  0.000  0.000  0.006
    7  0.000  0.000  0.000  0.000  0.015  0.015  0.000  0.047  0.005  0.000  0.000  0.000  0.000  0.000  0.000  0.000  0.082
    8  0.000  0.000  0.000  0.000  0.011  0.002  0.000  0.005  0.004  0.000  0.000  0.000  0.000  0.000  0.000  0.000  0.022
    9  0.000  0.000  0.000  0.001  0.031  0.004  0.000  0.014  0.010  0.000  0.001  0.000  0.000  0.001  0.000  0.000  0.062
   10  0.000  0.000  0.000  0.000  0.003  0.000  0.000  0.001  0.001  0.000  0.000  0.000  0.000  0.000  0.000  0.000  0.006
   11  0.000  0.000  0.000  0.000  0.004  0.000  0.000  0.000  0.001  0.000  0.000  0.000  0.000  0.000  0.000  0.000  0.006
   12  0.000  0.000  0.000  0.000  0.004  0.000  0.000  0.000  0.001  0.000  0.000  0.000  0.000  0.000  0.000  0.000  0.006
   13  0.000  0.000  0.000  0.001  0.002  0.004  0.000  0.014  0.001  0.000  0.000  0.000  0.000  0.000  0.000  0.000  0.022
   14  0.000  0.000  0.000  0.000  0.000  0.000  0.000  0.000  0.000  0.000  0.000  0.000  0.000  0.000  0.000  0.000  0.000
   15  0.000  0.000  0.000  0.000  0.000  0.000  0.000  0.000  0.000  0.000  0.000  0.000  0.000  0.000  0.000  0.000  0.000
   16  0.000  0.000  0.000  0.000  0.003  0.003  0.000  0.010  0.001  0.000  0.000  0.000  0.000  0.000  0.000  0.000  0.017
   17  0.000  0.000  0.000  0.001  0.002  0.004  0.000  0.014  0.001  0.000  0.000  0.000  0.000  0.000  0.000  0.000  0.022
   18  0.000  0.000  0.000  0.000  0.003  0.000  0.000  0.001  0.001  0.000  0.000  0.000  0.000  0.000  0.000  0.000  0.006
   19  0.000  0.000  0.000  0.000  0.001  0.001  0.000  0.003  0.000  0.000  0.000  0.000  0.000  0.000  0.000  0.000  0.006
   20  0.000  0.000  0.000  0.000  0.001  0.002  0.000  0.006  0.000  0.000  0.000  0.000  0.000  0.000  0.000  0.000  0.009
   21  0.000  0.003  0.000  0.009  0.008  0.025  0.000  0.077  0.003  0.000  0.000  0.000  0.000  0.000  0.000  0.000  0.126
   22  0.000  0.000  0.000  0.000  0.007  0.001  0.000  0.003  0.002  0.000  0.000  0.000  0.000  0.000  0.000  0.000  0.013
   23 -0.000  0.000  0.000  0.000  0.025  0.002  0.000  0.006  0.008  0.000  0.000  0.000  0.000  0.001  0.000  0.000  0.042
   24  0.000  0.001  0.000  0.002  0.001  0.006  0.000  0.018  0.000  0.000  0.000  0.000  0.000  0.000  0.000  0.000  0.029
   25  0.000  0.000  0.000  0.000  0.003  0.003  0.000  0.010  0.001  0.000  0.000  0.000  0.000  0.000  0.000  0.000  0.017
   26  0.000  0.000  0.000  0.001  0.031  0.004  0.000  0.014  0.010  0.000  0.001  0.000  0.000  0.001  0.000  0.000  0.062
   27  0.000  0.000  0.000  0.000  0.011  0.002  0.000  0.005  0.004  0.000  0.000  0.000  0.000  0.000  0.000  0.000  0.022
   28  0.000  0.001  0.000  0.002  0.001  0.000  0.000  0.000  0.000  0.000  0.000  0.000  0.000  0.000  0.000  0.000  0.003
   29  0.000  0.003  0.000  0.009  0.003  0.000  0.000  0.000  0.001  0.000  0.000  0.000  0.000  0.000  0.000  0.000  0.016
   30  0.000  0.001  0.000  0.002  0.000  0.000  0.000  0.000  0.000  0.000  0.000  0.000  0.000  0.000  0.000  0.000  0.003
   31  0.000  0.001  0.000  0.002  0.000  0.000  0.000  0.000  0.000  0.000  0.000  0.000  0.000  0.000  0.000  0.000  0.003
   32  0.000  0.003  0.000  0.009  0.003  0.000  0.000  0.000  0.001  0.000  0.000  0.000  0.000  0.000  0.000  0.000  0.016
   33  0.000  0.001  0.000  0.002  0.001  0.000  0.000  0.000  0.000  0.000  0.000  0.000  0.000  0.000  0.000  0.000  0.003
   34  0.000  0.000  0.000  0.000  0.001  0.000  0.000  0.000  0.000  0.000  0.001  0.000  0.000  0.000  0.000  0.000  0.002
   35  0.000  0.000  0.000  0.000  0.002  0.000  0.000  0.000  0.001  0.000  0.000  0.000  0.000  0.000  0.000  0.000  0.002
   36  0.000  0.000  0.000  0.000  0.001  0.000  0.000  0.000  0.000  0.000  0.001  0.000  0.000  0.000  0.000  0.000  0.002
tot    0.000  0.018  0.000  0.054  0.221  0.118  0.000  0.361  0.072  0.000  0.004  0.001  0.000  0.004  0.001  0.000  0.855
```

The filled states of r²SCAN, per eV and atom, summed from VASP's projections with a Gaussian of standard deviation 0.15 eV, and the two spectra in barns per eV and atom, are below. Rows with next to no filled states are left out.

| Binding energy (eV) | V s | V p | V d | V f | Sn s | Sn p | Sn d | Ac p | Ac d | At 1.5 keV | At 6 keV |
| --- | --- | --- | --- | --- | --- | --- | --- | --- | --- | --- | --- |
| -0.4 | 0.000 | 0.000 | 0.004 | 0.000 | 0.000 | 0.000 | 0.000 | 0.000 | 0.000 | 8.83 | 0.147 |
| -0.2 | 0.001 | 0.005 | 0.051 | 0.001 | 0.000 | 0.001 | 0.000 | 0.000 | 0.001 | 31.6 | 0.525 |
| 0.0 | 0.004 | 0.024 | 0.223 | 0.004 | 0.001 | 0.005 | 0.001 | 0.000 | 0.004 | 76.3 | 1.27 |
| 0.2 | 0.006 | 0.056 | 0.471 | 0.008 | 0.001 | 0.013 | 0.003 | 0.001 | 0.008 | 134 | 2.27 |
| 0.4 | 0.008 | 0.080 | 0.617 | 0.010 | 0.001 | 0.019 | 0.004 | 0.001 | 0.012 | 188 | 3.25 |
| 0.6 | 0.010 | 0.108 | 0.703 | 0.012 | 0.001 | 0.027 | 0.004 | 0.002 | 0.013 | 233 | 4.12 |
| 0.8 | 0.012 | 0.124 | 0.854 | 0.014 | 0.001 | 0.032 | 0.004 | 0.003 | 0.013 | 270 | 4.83 |
| 1.0 | 0.014 | 0.128 | 0.952 | 0.013 | 0.001 | 0.038 | 0.004 | 0.004 | 0.011 | 300 | 5.35 |
| 1.2 | 0.018 | 0.145 | 1.146 | 0.013 | 0.001 | 0.045 | 0.003 | 0.004 | 0.010 | 320 | 5.66 |
| 1.4 | 0.020 | 0.140 | 1.149 | 0.011 | 0.002 | 0.040 | 0.003 | 0.004 | 0.009 | 317 | 5.71 |
| 1.6 | 0.019 | 0.109 | 0.931 | 0.009 | 0.002 | 0.041 | 0.003 | 0.004 | 0.008 | 297 | 5.91 |
| 1.8 | 0.019 | 0.090 | 0.738 | 0.007 | 0.003 | 0.066 | 0.002 | 0.005 | 0.010 | 286 | 6.63 |
| 2.0 | 0.024 | 0.086 | 0.701 | 0.007 | 0.003 | 0.091 | 0.002 | 0.006 | 0.014 | 283 | 7.23 |
| 2.2 | 0.033 | 0.077 | 0.619 | 0.006 | 0.002 | 0.076 | 0.002 | 0.004 | 0.010 | 269 | 7.02 |
| 2.4 | 0.048 | 0.078 | 0.607 | 0.005 | 0.001 | 0.056 | 0.002 | 0.003 | 0.005 | 251 | 6.46 |
| 2.6 | 0.063 | 0.076 | 0.559 | 0.004 | 0.002 | 0.046 | 0.002 | 0.003 | 0.004 | 238 | 6.24 |
| 2.8 | 0.079 | 0.073 | 0.482 | 0.003 | 0.003 | 0.042 | 0.002 | 0.003 | 0.004 | 231 | 6.4 |
| 3.0 | 0.095 | 0.066 | 0.413 | 0.002 | 0.003 | 0.040 | 0.002 | 0.003 | 0.004 | 221 | 6.65 |
| 3.2 | 0.101 | 0.052 | 0.303 | 0.001 | 0.005 | 0.037 | 0.001 | 0.003 | 0.003 | 208 | 6.8 |
| 3.4 | 0.102 | 0.047 | 0.219 | 0.001 | 0.005 | 0.042 | 0.001 | 0.003 | 0.003 | 194 | 6.8 |
| 3.6 | 0.094 | 0.044 | 0.146 | 0.000 | 0.005 | 0.042 | 0.001 | 0.003 | 0.003 | 176 | 6.52 |
| 3.8 | 0.085 | 0.038 | 0.090 | 0.000 | 0.004 | 0.037 | 0.001 | 0.002 | 0.002 | 158 | 6.1 |
| 4.0 | 0.090 | 0.034 | 0.062 | 0.000 | 0.006 | 0.031 | 0.001 | 0.002 | 0.002 | 147 | 5.89 |
| 4.2 | 0.099 | 0.032 | 0.050 | 0.000 | 0.010 | 0.029 | 0.001 | 0.002 | 0.002 | 139 | 5.7 |
| 4.4 | 0.090 | 0.028 | 0.034 | 0.000 | 0.008 | 0.025 | 0.001 | 0.001 | 0.002 | 122 | 5.1 |
| 4.6 | 0.074 | 0.022 | 0.019 | 0.000 | 0.005 | 0.017 | 0.000 | 0.001 | 0.001 | 97.1 | 4.09 |
| 4.8 | 0.055 | 0.016 | 0.011 | 0.000 | 0.004 | 0.009 | 0.000 | 0.000 | 0.001 | 72.3 | 3.06 |
| 5.0 | 0.049 | 0.013 | 0.007 | 0.000 | 0.004 | 0.004 | 0.000 | 0.000 | 0.000 | 53.4 | 2.27 |
| 5.2 | 0.034 | 0.008 | 0.004 | 0.000 | 0.003 | 0.001 | 0.000 | 0.000 | 0.000 | 41.1 | 1.77 |
| 5.4 | 0.035 | 0.007 | 0.003 | 0.000 | 0.003 | 0.001 | 0.000 | 0.000 | 0.000 | 35.2 | 1.54 |
| 5.6 | 0.034 | 0.006 | 0.002 | 0.000 | 0.003 | 0.001 | 0.000 | 0.000 | 0.000 | 32.5 | 1.45 |
| 5.8 | 0.031 | 0.005 | 0.001 | 0.000 | 0.003 | 0.000 | 0.000 | 0.000 | 0.000 | 29.3 | 1.33 |
| 6.0 | 0.028 | 0.004 | 0.001 | 0.000 | 0.003 | 0.000 | 0.000 | 0.000 | 0.000 | 23.6 | 1.08 |
| 6.2 | 0.015 | 0.002 | 0.000 | 0.000 | 0.002 | 0.000 | 0.000 | 0.000 | 0.000 | 14.9 | 0.688 |
| 6.4 | 0.004 | 0.000 | 0.000 | 0.000 | 0.000 | 0.000 | 0.000 | 0.000 | 0.000 | 6.7 | 0.31 |
| 7.2 | 0.000 | 0.000 | 0.000 | 0.000 | 0.002 | 0.000 | 0.000 | 0.000 | 0.000 | 16.4 | 1.03 |
| 7.4 | 0.002 | 0.003 | 0.004 | 0.000 | 0.025 | 0.000 | 0.000 | 0.001 | 0.000 | 52.8 | 3.34 |
| 7.6 | 0.008 | 0.012 | 0.012 | 0.000 | 0.096 | 0.001 | 0.000 | 0.003 | 0.001 | 110 | 6.94 |
| 7.8 | 0.016 | 0.019 | 0.018 | 0.001 | 0.160 | 0.002 | 0.000 | 0.005 | 0.002 | 156 | 9.78 |
| 8.0 | 0.022 | 0.017 | 0.014 | 0.001 | 0.144 | 0.002 | 0.000 | 0.005 | 0.002 | 160 | 10 |
| 8.2 | 0.023 | 0.011 | 0.007 | 0.000 | 0.096 | 0.002 | 0.000 | 0.004 | 0.001 | 134 | 8.38 |
| 8.4 | 0.024 | 0.007 | 0.004 | 0.000 | 0.070 | 0.002 | 0.000 | 0.004 | 0.000 | 102 | 6.4 |
| 8.6 | 0.021 | 0.004 | 0.002 | 0.000 | 0.051 | 0.001 | 0.000 | 0.003 | 0.000 | 74.4 | 4.64 |
| 8.8 | 0.013 | 0.002 | 0.001 | 0.000 | 0.030 | 0.001 | 0.000 | 0.001 | 0.000 | 49.8 | 3.1 |
| 9.0 | 0.009 | 0.001 | 0.001 | 0.000 | 0.021 | 0.000 | 0.000 | 0.000 | 0.000 | 31 | 1.93 |
| 9.2 | 0.005 | 0.001 | 0.000 | 0.000 | 0.012 | 0.000 | 0.000 | 0.000 | 0.000 | 17.4 | 1.08 |
| 9.4 | 0.001 | 0.000 | 0.000 | 0.000 | 0.003 | 0.000 | 0.000 | 0.000 | 0.000 | 7.62 | 0.473 |
| 15.2 | 0.000 | 0.000 | 0.000 | 0.000 | 0.000 | 0.000 | 0.000 | 0.008 | 0.000 | 93.1 | 7 |
| 15.4 | 0.000 | 0.000 | 0.000 | 0.000 | 0.000 | 0.000 | 0.000 | 0.124 | 0.000 | 303 | 22.8 |
| 15.6 | 0.000 | 0.000 | 0.000 | 0.000 | 0.001 | 0.001 | 0.002 | 0.526 | 0.000 | 597 | 44.9 |
| 15.8 | 0.000 | 0.000 | 0.000 | 0.000 | 0.003 | 0.002 | 0.003 | 0.729 | 0.000 | 727 | 54.7 |
| 16.0 | 0.000 | 0.000 | 0.000 | 0.000 | 0.003 | 0.001 | 0.001 | 0.443 | 0.000 | 567 | 42.7 |
| 16.2 | 0.000 | 0.000 | 0.000 | 0.000 | 0.001 | 0.000 | 0.000 | 0.144 | 0.000 | 290 | 21.9 |
| 16.4 | 0.000 | 0.000 | 0.000 | 0.000 | 0.000 | 0.000 | 0.000 | 0.016 | 0.000 | 97.3 | 7.34 |
| 20.8 | 0.000 | 0.000 | 0.000 | 0.000 | 0.000 | 0.000 | 0.001 | 0.000 | 0.000 | 491 | 6.47 |
| 21.0 | 0.000 | 0.000 | 0.000 | 0.000 | 0.000 | 0.000 | 0.096 | 0.000 | 0.000 | 2390 | 31.5 |
| 21.2 | 0.000 | 0.001 | 0.000 | 0.000 | 0.000 | 0.000 | 1.479 | 0.000 | 0.000 | 6370 | 83.9 |
| 21.4 | 0.001 | 0.002 | 0.001 | 0.000 | 0.000 | 0.000 | 4.191 | 0.001 | 0.000 | 9240 | 122 |
| 21.6 | 0.000 | 0.001 | 0.001 | 0.000 | 0.000 | 0.000 | 2.180 | 0.001 | 0.000 | 7310 | 96.4 |
| 21.8 | 0.000 | 0.000 | 0.000 | 0.000 | 0.000 | 0.000 | 0.207 | 0.000 | 0.000 | 3160 | 41.6 |
| 22.0 | 0.000 | 0.000 | 0.000 | 0.000 | 0.000 | 0.000 | 0.004 | 0.000 | 0.000 | 743 | 9.79 |

The peaks at 1.5 keV are below. A peak's place in LAK is the energy that has the same share of the electrons above it.

| Phase | Binding energy (eV) | In LAK (eV) | Height (b/eV per atom) | Made of |
| --- | --- | --- | --- | --- |
| F1-2 | 1.3 ± 0.2 | 1.5 | 322 | V d 48%, V p 23%, Sn p 13% |
| F1-2 | 7.9 ± 0.2 | 8.1 | 163 | Sn s 76% |
| F1-2 | 15.8 ± <0.1 | 15.8 | 727 | Ac p 99% |
| F1-2 | 21.4 ± 0.2 | 21.6 | 9240 | Sn d 100% |

### V, a competing phase

In r²SCAN, on a 18×17×17 mesh, the Fermi level is at 9.9324 eV. The settings and the last cycles are below, and then, as a sample of VASP's projections, those of the highest filled band at the first k-point. The atoms are 1 V, in that order.

```
ENCUT = 500
ISMEAR = 0
SIGMA = 0.1
METAGGA = R2SCAN
LORBIT = 1
RWIGS = 1.45

       N       E                     dE             d eps       ncg     rms          rms(c)
DAV:   6    -0.160819758225E+02   -0.13391E-05   -0.14177E-06 33706   0.232E-02    0.105E-03
DAV:   7    -0.160819755847E+02    0.23776E-06   -0.39484E-07 22282   0.159E-02
   1 F= -.16081976E+02 E0= -.16077745E+02  d E =-.846068E-02

band     5 # energy    2.82427143 # occ.  2.00000000
ion      s     py     pz     px    dxy    dyz    dz2    dxz  x2-y2  fy3x2   fxyz   fyz2    fz3   fxz2   fzx2    fx3    tot
    1  0.747  0.000  0.000  0.000  0.000  0.000  0.000  0.000  0.000  0.000  0.000  0.000  0.000  0.000  0.000  0.000  0.747
```

In LAK, on a 18×17×17 mesh, the Fermi level is at 10.2298 eV. The settings and the last cycles are below, and then, as a sample of VASP's projections, those of the highest filled band at the first k-point. The atoms are 1 V, in that order.

```
ENCUT = 500
ISMEAR = 0
SIGMA = 0.1
METAGGA = LAK
LORBIT = 1
RWIGS = 1.45

       N       E                     dE             d eps       ncg     rms          rms(c)
DAV:   6    -0.288797710742E+01   -0.12385E-04   -0.24367E-06 32314   0.178E-02    0.158E-03
DAV:   7    -0.288797743841E+01   -0.33100E-06   -0.26064E-07 22440   0.155E-02
   1 F= -.28879774E+01 E0= -.28842392E+01  d E =-.747641E-02

band     5 # energy    2.91842822 # occ.  2.00000000
ion      s     py     pz     px    dxy    dyz    dz2    dxz  x2-y2  fy3x2   fxyz   fyz2    fz3   fxz2   fzx2    fx3    tot
    1  0.742  0.000  0.000  0.000  0.000  0.000  0.000  0.000  0.000  0.000  0.000  0.000  0.000  0.000  0.000  0.000  0.742
```

The filled states of r²SCAN, per eV and atom, summed from VASP's projections with a Gaussian of standard deviation 0.15 eV, and the two spectra in barns per eV and atom, are below. Rows with next to no filled states are left out.

| Binding energy (eV) | V s | V p | V d | V f | At 1.5 keV | At 6 keV |
| --- | --- | --- | --- | --- | --- | --- |
| -0.4 | 0.000 | 0.002 | 0.010 | 0.000 | 21.8 | 0.209 |
| -0.2 | 0.002 | 0.024 | 0.152 | 0.004 | 77.7 | 0.751 |
| 0.0 | 0.012 | 0.116 | 0.705 | 0.017 | 177 | 1.71 |
| 0.2 | 0.022 | 0.220 | 1.327 | 0.031 | 274 | 2.62 |
| 0.4 | 0.020 | 0.236 | 1.401 | 0.029 | 320 | 2.98 |
| 0.6 | 0.015 | 0.207 | 1.357 | 0.025 | 323 | 2.87 |
| 0.8 | 0.013 | 0.180 | 1.434 | 0.023 | 319 | 2.65 |
| 1.0 | 0.011 | 0.166 | 1.580 | 0.021 | 314 | 2.45 |
| 1.2 | 0.006 | 0.171 | 1.591 | 0.018 | 284 | 2.17 |
| 1.4 | 0.005 | 0.125 | 0.995 | 0.012 | 219 | 1.78 |
| 1.6 | 0.012 | 0.070 | 0.497 | 0.008 | 160 | 1.6 |
| 1.8 | 0.028 | 0.066 | 0.491 | 0.008 | 146 | 1.94 |
| 2.0 | 0.050 | 0.081 | 0.586 | 0.008 | 174 | 2.78 |
| 2.2 | 0.080 | 0.108 | 0.720 | 0.009 | 220 | 3.94 |
| 2.4 | 0.118 | 0.137 | 0.867 | 0.010 | 258 | 5.07 |
| 2.6 | 0.141 | 0.128 | 0.766 | 0.007 | 268 | 5.8 |
| 2.8 | 0.153 | 0.103 | 0.622 | 0.005 | 255 | 6.11 |
| 3.0 | 0.157 | 0.083 | 0.496 | 0.003 | 237 | 6.28 |
| 3.2 | 0.180 | 0.078 | 0.395 | 0.002 | 219 | 6.34 |
| 3.4 | 0.174 | 0.074 | 0.262 | 0.002 | 188 | 5.86 |
| 3.6 | 0.119 | 0.052 | 0.114 | 0.001 | 149 | 4.92 |
| 3.8 | 0.107 | 0.046 | 0.057 | 0.001 | 121 | 4.24 |
| 4.0 | 0.115 | 0.048 | 0.041 | 0.000 | 107 | 3.86 |
| 4.2 | 0.091 | 0.036 | 0.024 | 0.000 | 92 | 3.42 |
| 4.4 | 0.076 | 0.026 | 0.016 | 0.000 | 80.6 | 3.06 |
| 4.6 | 0.086 | 0.027 | 0.013 | 0.000 | 76.2 | 2.95 |
| 4.8 | 0.085 | 0.025 | 0.010 | 0.000 | 71.4 | 2.81 |
| 5.0 | 0.067 | 0.018 | 0.006 | 0.000 | 63.4 | 2.53 |
| 5.2 | 0.063 | 0.015 | 0.004 | 0.000 | 57.6 | 2.33 |
| 5.4 | 0.070 | 0.014 | 0.003 | 0.000 | 54.4 | 2.23 |
| 5.6 | 0.059 | 0.011 | 0.002 | 0.000 | 49.5 | 2.06 |
| 5.8 | 0.052 | 0.008 | 0.001 | 0.000 | 43.9 | 1.85 |
| 6.0 | 0.050 | 0.006 | 0.001 | 0.000 | 39.6 | 1.69 |
| 6.2 | 0.047 | 0.005 | 0.001 | 0.000 | 35.3 | 1.52 |
| 6.4 | 0.037 | 0.003 | 0.000 | 0.000 | 30 | 1.31 |
| 6.6 | 0.033 | 0.002 | 0.000 | 0.000 | 24.3 | 1.07 |
| 6.8 | 0.025 | 0.001 | 0.000 | 0.000 | 17.8 | 0.792 |
| 7.0 | 0.014 | 0.000 | 0.000 | 0.000 | 10.6 | 0.476 |
| 7.2 | 0.003 | 0.000 | 0.000 | 0.000 | 4.69 | 0.211 |

The peaks at 1.5 keV are below. A peak's place in LAK is the energy that has the same share of the electrons above it.

| Phase | Binding energy (eV) | In LAK (eV) | Height (b/eV per atom) | Made of |
| --- | --- | --- | --- | --- |
| V | 0.5 ± <0.1 | 0.5 | 324 | V d 61%, V p 36% |
| V | 2.6 ± 0.1 | 2.7 | 268 | V d 39%, V s 37%, V p 24% |

### Ac3Sn5, a competing phase

In r²SCAN, on a 6×6×4 mesh, the Fermi level is at 6.6385 eV. The settings and the last cycles are below, and then, as a sample of VASP's projections, those of the highest filled band at the first k-point. The atoms are 10 Sn, 6 Ac, in that order.

```
ENCUT = 500
ISMEAR = 0
SIGMA = 0.1
METAGGA = R2SCAN
LORBIT = 1
RWIGS = 1.39 1.45

       N       E                     dE             d eps       ncg     rms          rms(c)
DAV:   7    -0.671022558959E+03   -0.21992E-04   -0.63748E-04 14440   0.305E-01    0.265E-02
DAV:   8    -0.671022558996E+03   -0.37395E-07   -0.13782E-04  8872   0.204E-01
   1 F= -.67102256E+03 E0= -.67099507E+03  d E =-.549782E-01

band   102 # energy    6.63124162 # occ.  1.08213226
ion      s     py     pz     px    dxy    dyz    dz2    dxz  x2-y2  fy3x2   fxyz   fyz2    fz3   fxz2   fzx2    fx3    tot
    1  0.000  0.000  0.020  0.000  0.000  0.005  0.000  0.000  0.000  0.000  0.000  0.000  0.000  0.000  0.001  0.000  0.025
    2  0.000  0.000  0.020  0.000  0.000  0.005  0.000  0.000  0.000  0.000  0.000  0.000  0.000  0.000  0.001  0.000  0.025
    3  0.018  0.025  0.006  0.000  0.000  0.000  0.000  0.000  0.000  0.000  0.000  0.000  0.000  0.000  0.000  0.000  0.050
    4  0.018  0.025  0.006  0.000  0.000  0.000  0.000  0.000  0.000  0.000  0.000  0.000  0.000  0.000  0.000  0.000  0.050
    5  0.018  0.025  0.006  0.000  0.000  0.000  0.000  0.000  0.000  0.000  0.000  0.000  0.000  0.000  0.000  0.000  0.050
    6  0.018  0.025  0.006  0.000  0.000  0.000  0.000  0.000  0.000  0.000  0.000  0.000  0.000  0.000  0.000  0.000  0.050
    7  0.000  0.000  0.005  0.000  0.000  0.000  0.000  0.003  0.000  0.000  0.000  0.000  0.000  0.000  0.000  0.000  0.009
    8  0.000  0.000  0.005  0.000  0.000  0.000  0.000  0.003  0.000  0.000  0.000  0.000  0.000  0.000  0.000  0.000  0.009
    9  0.000  0.000  0.005  0.000  0.000  0.000  0.000  0.003  0.000  0.000  0.000  0.000  0.000  0.000  0.000  0.000  0.009
   10  0.000  0.000  0.005  0.000  0.000  0.000  0.000  0.003  0.000  0.000  0.000  0.000  0.000  0.000  0.000  0.000  0.009
   11  0.000  0.000  0.005  0.000  0.000  0.000  0.000  0.000  0.000  0.000  0.000  0.000  0.001  0.000  0.000  0.000  0.006
   12  0.000  0.000  0.005  0.000  0.000  0.000  0.000  0.000  0.000  0.000  0.000  0.000  0.001  0.000  0.000  0.000  0.006
   13  0.005  0.000  0.000  0.000  0.000  0.004  0.006  0.000  0.004  0.000  0.001  0.000  0.000  0.001  0.000  0.001  0.022
   14  0.005  0.000  0.000  0.000  0.000  0.004  0.006  0.000  0.004  0.000  0.001  0.000  0.000  0.001  0.000  0.001  0.022
   15  0.005  0.000  0.000  0.000  0.000  0.004  0.006  0.000  0.004  0.000  0.001  0.000  0.000  0.001  0.000  0.001  0.022
   16  0.005  0.000  0.000  0.000  0.000  0.004  0.006  0.000  0.004  0.000  0.001  0.000  0.000  0.001  0.000  0.001  0.022
tot    0.095  0.098  0.096  0.001  0.000  0.025  0.024  0.011  0.017  0.000  0.004  0.000  0.002  0.002  0.003  0.004  0.382
```

In LAK, on a 6×6×4 mesh, the Fermi level is at 6.9174 eV. The settings and the last cycles are below, and then, as a sample of VASP's projections, those of the highest filled band at the first k-point. The atoms are 10 Sn, 6 Ac, in that order.

```
ENCUT = 500
ISMEAR = 0
SIGMA = 0.1
METAGGA = LAK
LORBIT = 1
RWIGS = 1.39 1.45

       N       E                     dE             d eps       ncg     rms          rms(c)
DAV:  11     0.594156283270E+03   -0.46468E-04   -0.10777E-05  6304   0.146E-01    0.276E-03
DAV:  12     0.594156284988E+03    0.17186E-05   -0.14400E-05  6288   0.528E-02
   1 F= 0.59415628E+03 E0= 0.59418235E+03  d E =-.521289E-01

band   101 # energy    5.85660947 # occ.  2.00000000
ion      s     py     pz     px    dxy    dyz    dz2    dxz  x2-y2  fy3x2   fxyz   fyz2    fz3   fxz2   fzx2    fx3    tot
    1  0.004  0.018  0.000  0.000  0.000  0.000  0.001  0.000  0.002  0.000  0.000  0.000  0.000  0.000  0.000  0.000  0.025
    2  0.004  0.018  0.000  0.000  0.000  0.000  0.001  0.000  0.002  0.000  0.000  0.000  0.000  0.000  0.000  0.000  0.025
    3  0.001  0.025  0.003  0.000  0.000  0.002  0.000  0.000  0.001  0.000  0.000  0.000  0.000  0.000  0.000  0.000  0.032
    4  0.001  0.025  0.003  0.000  0.000  0.002  0.000  0.000  0.001  0.000  0.000  0.000  0.000  0.000  0.000  0.000  0.032
    5  0.001  0.025  0.003  0.000  0.000  0.002  0.000  0.000  0.001  0.000  0.000  0.000  0.000  0.000  0.000  0.000  0.032
    6  0.001  0.025  0.003  0.000  0.000  0.002  0.000  0.000  0.001  0.000  0.000  0.000  0.000  0.000  0.000  0.000  0.032
    7  0.000  0.019  0.000  0.000  0.000  0.000  0.001  0.000  0.001  0.000  0.000  0.000  0.000  0.000  0.000  0.000  0.021
    8  0.000  0.019  0.000  0.000  0.000  0.000  0.001  0.000  0.001  0.000  0.000  0.000  0.000  0.000  0.000  0.000  0.021
    9  0.000  0.019  0.000  0.000  0.000  0.000  0.001  0.000  0.001  0.000  0.000  0.000  0.000  0.000  0.000  0.000  0.021
   10  0.000  0.019  0.000  0.000  0.000  0.000  0.001  0.000  0.001  0.000  0.000  0.000  0.000  0.000  0.000  0.000  0.021
   11  0.000  0.002  0.000  0.000  0.000  0.000  0.006  0.000  0.011  0.000  0.000  0.002  0.000  0.000  0.000  0.000  0.021
   12  0.000  0.002  0.000  0.000  0.000  0.000  0.006  0.000  0.011  0.000  0.000  0.002  0.000  0.000  0.000  0.000  0.021
   13  0.001  0.000  0.000  0.003  0.000  0.006  0.003  0.000  0.001  0.000  0.000  0.000  0.000  0.001  0.000  0.000  0.014
   14  0.001  0.000  0.000  0.003  0.000  0.006  0.003  0.000  0.001  0.000  0.000  0.000  0.000  0.001  0.000  0.000  0.014
   15  0.001  0.000  0.000  0.003  0.000  0.006  0.003  0.000  0.001  0.000  0.000  0.000  0.000  0.001  0.000  0.000  0.014
   16  0.001  0.000  0.000  0.003  0.000  0.006  0.003  0.000  0.001  0.000  0.000  0.000  0.000  0.001  0.000  0.000  0.014
tot    0.015  0.215  0.014  0.012  0.000  0.032  0.029  0.000  0.034  0.001  0.000  0.005  0.000  0.003  0.000  0.001  0.362
```

The filled states of r²SCAN, per eV and atom, summed from VASP's projections with a Gaussian of standard deviation 0.15 eV, and the two spectra in barns per eV and atom, are below. Rows with next to no filled states are left out.

| Binding energy (eV) | Sn s | Sn p | Sn d | Ac s | Ac p | Ac d | Ac f | At 1.5 keV | At 6 keV |
| --- | --- | --- | --- | --- | --- | --- | --- | --- | --- |
| -0.4 | 0.000 | 0.001 | 0.000 | 0.000 | 0.000 | 0.000 | 0.000 | 20.5 | 0.846 |
| -0.2 | 0.003 | 0.013 | 0.002 | 0.000 | 0.001 | 0.007 | 0.002 | 65.3 | 2.68 |
| 0.0 | 0.012 | 0.050 | 0.006 | 0.001 | 0.005 | 0.028 | 0.006 | 128 | 5.24 |
| 0.2 | 0.012 | 0.070 | 0.008 | 0.002 | 0.006 | 0.041 | 0.008 | 167 | 6.78 |
| 0.4 | 0.006 | 0.057 | 0.006 | 0.001 | 0.004 | 0.036 | 0.006 | 170 | 6.82 |
| 0.6 | 0.004 | 0.055 | 0.006 | 0.001 | 0.004 | 0.033 | 0.005 | 170 | 6.87 |
| 0.8 | 0.005 | 0.077 | 0.007 | 0.001 | 0.005 | 0.042 | 0.006 | 190 | 7.78 |
| 1.0 | 0.005 | 0.091 | 0.008 | 0.001 | 0.007 | 0.046 | 0.005 | 215 | 8.95 |
| 1.2 | 0.006 | 0.105 | 0.008 | 0.001 | 0.008 | 0.046 | 0.005 | 235 | 9.99 |
| 1.4 | 0.008 | 0.118 | 0.007 | 0.001 | 0.009 | 0.037 | 0.005 | 262 | 11.4 |
| 1.6 | 0.013 | 0.168 | 0.006 | 0.001 | 0.013 | 0.040 | 0.006 | 309 | 13.8 |
| 1.8 | 0.015 | 0.213 | 0.007 | 0.002 | 0.017 | 0.050 | 0.007 | 356 | 16.2 |
| 2.0 | 0.015 | 0.215 | 0.006 | 0.002 | 0.020 | 0.050 | 0.006 | 376 | 17.4 |
| 2.2 | 0.016 | 0.215 | 0.006 | 0.002 | 0.022 | 0.047 | 0.005 | 368 | 17.3 |
| 2.4 | 0.015 | 0.195 | 0.005 | 0.003 | 0.019 | 0.038 | 0.004 | 343 | 16.3 |
| 2.6 | 0.013 | 0.181 | 0.005 | 0.002 | 0.017 | 0.031 | 0.003 | 320 | 15.2 |
| 2.8 | 0.013 | 0.193 | 0.004 | 0.003 | 0.018 | 0.029 | 0.003 | 302 | 14.5 |
| 3.0 | 0.013 | 0.177 | 0.004 | 0.004 | 0.015 | 0.024 | 0.003 | 277 | 13.3 |
| 3.2 | 0.013 | 0.141 | 0.003 | 0.005 | 0.012 | 0.018 | 0.002 | 242 | 11.8 |
| 3.4 | 0.013 | 0.126 | 0.003 | 0.006 | 0.010 | 0.014 | 0.002 | 215 | 10.6 |
| 3.6 | 0.013 | 0.125 | 0.003 | 0.007 | 0.009 | 0.013 | 0.001 | 196 | 9.67 |
| 3.8 | 0.012 | 0.114 | 0.002 | 0.008 | 0.007 | 0.011 | 0.001 | 166 | 8.27 |
| 4.0 | 0.008 | 0.078 | 0.001 | 0.006 | 0.004 | 0.007 | 0.001 | 119 | 5.95 |
| 4.2 | 0.003 | 0.035 | 0.001 | 0.003 | 0.002 | 0.003 | 0.000 | 67.2 | 3.36 |
| 4.4 | 0.001 | 0.011 | 0.000 | 0.001 | 0.000 | 0.001 | 0.000 | 28.7 | 1.44 |
| 4.6 | 0.000 | 0.002 | 0.000 | 0.000 | 0.000 | 0.000 | 0.000 | 9.19 | 0.463 |
| 5.2 | 0.001 | 0.000 | 0.000 | 0.000 | 0.000 | 0.000 | 0.000 | 8.49 | 0.551 |
| 5.4 | 0.013 | 0.001 | 0.000 | 0.000 | 0.000 | 0.000 | 0.000 | 30.4 | 1.97 |
| 5.6 | 0.056 | 0.003 | 0.000 | 0.000 | 0.002 | 0.001 | 0.001 | 72.5 | 4.72 |
| 5.8 | 0.111 | 0.007 | 0.001 | 0.000 | 0.005 | 0.003 | 0.001 | 123 | 7.98 |
| 6.0 | 0.155 | 0.011 | 0.001 | 0.001 | 0.006 | 0.005 | 0.001 | 154 | 9.99 |
| 6.2 | 0.136 | 0.009 | 0.001 | 0.001 | 0.005 | 0.005 | 0.001 | 149 | 9.69 |
| 6.4 | 0.094 | 0.006 | 0.001 | 0.000 | 0.003 | 0.003 | 0.000 | 131 | 8.47 |
| 6.6 | 0.082 | 0.005 | 0.001 | 0.000 | 0.004 | 0.002 | 0.000 | 138 | 8.99 |
| 6.8 | 0.161 | 0.008 | 0.002 | 0.001 | 0.008 | 0.004 | 0.001 | 176 | 11.5 |
| 7.0 | 0.198 | 0.012 | 0.002 | 0.001 | 0.011 | 0.005 | 0.001 | 199 | 13 |
| 7.2 | 0.141 | 0.010 | 0.002 | 0.001 | 0.007 | 0.003 | 0.000 | 190 | 12.4 |
| 7.4 | 0.121 | 0.009 | 0.002 | 0.001 | 0.006 | 0.003 | 0.000 | 200 | 13 |
| 7.6 | 0.211 | 0.014 | 0.003 | 0.001 | 0.011 | 0.004 | 0.000 | 258 | 16.9 |
| 7.8 | 0.297 | 0.019 | 0.003 | 0.002 | 0.017 | 0.006 | 0.000 | 316 | 20.8 |
| 8.0 | 0.284 | 0.018 | 0.003 | 0.003 | 0.019 | 0.004 | 0.000 | 315 | 20.8 |
| 8.2 | 0.220 | 0.014 | 0.002 | 0.003 | 0.016 | 0.003 | 0.000 | 243 | 16.1 |
| 8.4 | 0.085 | 0.005 | 0.001 | 0.001 | 0.006 | 0.001 | 0.000 | 135 | 9.01 |
| 8.6 | 0.011 | 0.001 | 0.000 | 0.000 | 0.001 | 0.000 | 0.000 | 50.2 | 3.34 |
| 8.8 | 0.000 | 0.000 | 0.000 | 0.000 | 0.000 | 0.000 | 0.000 | 11.7 | 0.779 |
| 9.4 | 0.003 | 0.000 | 0.000 | 0.000 | 0.000 | 0.000 | 0.000 | 29.9 | 2.02 |
| 9.6 | 0.045 | 0.004 | 0.000 | 0.000 | 0.004 | 0.000 | 0.000 | 91.8 | 6.19 |
| 9.8 | 0.174 | 0.013 | 0.001 | 0.001 | 0.016 | 0.001 | 0.000 | 164 | 11.1 |
| 10.0 | 0.184 | 0.013 | 0.001 | 0.001 | 0.016 | 0.001 | 0.000 | 177 | 12 |
| 10.2 | 0.094 | 0.006 | 0.000 | 0.001 | 0.007 | 0.000 | 0.000 | 125 | 8.42 |
| 10.4 | 0.043 | 0.002 | 0.000 | 0.001 | 0.002 | 0.000 | 0.000 | 64 | 4.31 |
| 10.6 | 0.016 | 0.001 | 0.000 | 0.000 | 0.000 | 0.000 | 0.000 | 26.4 | 1.78 |
| 10.8 | 0.002 | 0.000 | 0.000 | 0.000 | 0.000 | 0.000 | 0.000 | 8.48 | 0.571 |
| 15.4 | 0.000 | 0.000 | 0.000 | 0.000 | 0.003 | 0.000 | 0.000 | 165 | 12.4 |
| 15.6 | 0.000 | 0.000 | 0.000 | 0.000 | 0.133 | 0.000 | 0.000 | 717 | 54.1 |
| 15.8 | 0.001 | 0.002 | 0.003 | 0.000 | 1.219 | 0.000 | 0.000 | 1850 | 140 |
| 16.0 | 0.005 | 0.005 | 0.007 | 0.000 | 2.811 | 0.000 | 0.000 | 2970 | 224 |
| 16.2 | 0.012 | 0.006 | 0.006 | 0.000 | 2.881 | 0.000 | 0.000 | 3090 | 233 |
| 16.4 | 0.012 | 0.004 | 0.002 | 0.000 | 1.615 | 0.000 | 0.000 | 2130 | 161 |
| 16.6 | 0.003 | 0.001 | 0.000 | 0.000 | 0.294 | 0.000 | 0.000 | 942 | 71.1 |
| 16.8 | 0.000 | 0.000 | 0.000 | 0.000 | 0.012 | 0.000 | 0.000 | 255 | 19.3 |
| 21.4 | 0.000 | 0.000 | 0.005 | 0.000 | 0.000 | 0.000 | 0.000 | 1430 | 18.9 |
| 21.6 | 0.000 | 0.000 | 0.317 | 0.000 | 0.000 | 0.000 | 0.000 | 7020 | 92.4 |
| 21.8 | 0.000 | 0.000 | 4.116 | 0.000 | 0.000 | 0.000 | 0.000 | 19600 | 258 |
| 22.0 | 0.000 | 0.000 | 12.555 | 0.000 | 0.002 | 0.000 | 0.000 | 31600 | 417 |
| 22.2 | 0.000 | 0.000 | 10.773 | 0.000 | 0.002 | 0.000 | 0.000 | 29700 | 391 |
| 22.4 | 0.000 | 0.000 | 2.696 | 0.000 | 0.000 | 0.000 | 0.000 | 16300 | 215 |
| 22.6 | 0.000 | 0.000 | 0.166 | 0.000 | 0.000 | 0.000 | 0.000 | 5200 | 68.5 |
| 22.8 | 0.000 | 0.000 | 0.002 | 0.000 | 0.000 | 0.000 | 0.000 | 958 | 12.6 |

The peaks at 1.5 keV are below. A peak's place in LAK is the energy that has the same share of the electrons above it.

| Phase | Binding energy (eV) | In LAK (eV) | Height (b/eV per atom) | Made of |
| --- | --- | --- | --- | --- |
| Ac3Sn5 | 2.0 ± 0.1 | 2.1 | 376 | Sn p 55%, Ac d 16%, Ac p 13% |
| Ac3Sn5 | 6.1 ± 0.1 | 6.2 | 156 | Sn s 78% |
| Ac3Sn5 | 7.9 ± 0.1 | 8.0 | 325 | Sn s 75%, Ac p 13% |
| Ac3Sn5 | 9.9 ± 0.3 | 10.2 | 181 | Sn s 74%, Ac p 17% |
| Ac3Sn5 | 16.1 ± <0.1 | 16.1 | 3190 | Ac p 99% |
| Ac3Sn5 | 22.1 ± 0.2 | 22.3 | 32800 | Sn d 100% |

### V7Sn, a competing phase

In r²SCAN, on a 9×6×5 mesh, the Fermi level is at 9.7713 eV. The settings and the last cycles are below, and then, as a sample of VASP's projections, those of the highest filled band at the first k-point. The atoms are 14 V, 2 Sn, in that order.

```
ENCUT = 500
ISMEAR = 0
SIGMA = 0.1
METAGGA = R2SCAN
LORBIT = 1
RWIGS = 1.45 1.39

       N       E                     dE             d eps       ncg     rms          rms(c)
DAV:  19    -0.275662892873E+03   -0.23393E-04   -0.23170E-04 11872   0.860E-02    0.105E-03
DAV:  20    -0.275662908035E+03   -0.15161E-04   -0.15412E-04 11680   0.803E-02
   1 F= -.27566291E+03 E0= -.27562815E+03  d E =-.695126E-01

band   103 # energy    9.73077366 # occ.  1.43310934
ion      s     py     pz     px    dxy    dyz    dz2    dxz  x2-y2  fy3x2   fxyz   fyz2    fz3   fxz2   fzx2    fx3    tot
    1  0.000  0.000  0.000  0.000  0.126  0.000  0.000  0.000  0.000  0.000  0.000  0.000  0.000  0.000  0.000  0.000  0.127
    2  0.000  0.000  0.000  0.000  0.126  0.000  0.000  0.000  0.000  0.000  0.000  0.000  0.000  0.000  0.000  0.000  0.127
    3  0.000  0.000  0.000  0.001  0.051  0.000  0.000  0.000  0.000  0.000  0.000  0.000  0.000  0.001  0.000  0.000  0.053
    4  0.000  0.000  0.000  0.001  0.051  0.000  0.000  0.000  0.000  0.000  0.000  0.000  0.000  0.001  0.000  0.000  0.053
    5  0.000  0.000  0.000  0.001  0.051  0.000  0.000  0.000  0.000  0.000  0.000  0.000  0.000  0.001  0.000  0.000  0.053
    6  0.000  0.000  0.000  0.001  0.051  0.000  0.000  0.000  0.000  0.000  0.000  0.000  0.000  0.001  0.000  0.000  0.053
    7  0.000  0.000  0.000  0.000  0.012  0.000  0.000  0.000  0.000  0.000  0.000  0.000  0.000  0.000  0.000  0.000  0.012
    8  0.000  0.000  0.000  0.000  0.125  0.000  0.000  0.000  0.000  0.000  0.000  0.000  0.000  0.000  0.000  0.000  0.126
    9  0.000  0.000  0.000  0.000  0.012  0.000  0.000  0.000  0.000  0.000  0.000  0.000  0.000  0.000  0.000  0.000  0.012
   10  0.000  0.000  0.000  0.001  0.048  0.000  0.000  0.003  0.000  0.000  0.001  0.000  0.000  0.000  0.000  0.000  0.053
   11  0.000  0.000  0.000  0.001  0.048  0.000  0.000  0.003  0.000  0.000  0.001  0.000  0.000  0.000  0.000  0.000  0.052
   12  0.000  0.000  0.000  0.001  0.048  0.000  0.000  0.003  0.000  0.000  0.001  0.000  0.000  0.000  0.000  0.000  0.053
   13  0.000  0.000  0.000  0.001  0.048  0.000  0.000  0.003  0.000  0.000  0.001  0.000  0.000  0.000  0.000  0.000  0.052
   14  0.000  0.000  0.000  0.000  0.125  0.000  0.000  0.000  0.000  0.000  0.000  0.000  0.000  0.000  0.000  0.000  0.126
   15  0.000  0.000  0.000  0.000  0.001  0.000  0.000  0.000  0.000  0.000  0.000  0.000  0.000  0.000  0.000  0.000  0.001
   16  0.000  0.000  0.000  0.000  0.001  0.000  0.000  0.000  0.000  0.000  0.000  0.000  0.000  0.000  0.000  0.000  0.001
tot    0.000  0.000  0.000  0.009  0.923  0.000  0.000  0.012  0.000  0.000  0.005  0.000  0.000  0.003  0.000  0.002  0.954
```

In LAK, on a 9×6×5 mesh, the Fermi level is at 10.0585 eV. The settings and the last cycles are below, and then, as a sample of VASP's projections, those of the highest filled band at the first k-point. The atoms are 14 V, 2 Sn, in that order.

```
ENCUT = 500
ISMEAR = 0
SIGMA = 0.1
METAGGA = LAK
LORBIT = 1
RWIGS = 1.45 1.39

       N       E                     dE             d eps       ncg     rms          rms(c)
DAV:  20     0.146810593932E+02   -0.20610E-04   -0.17642E-04 11856   0.994E-02    0.114E-03
DAV:  21     0.146810473329E+02   -0.12060E-04   -0.11674E-04 11576   0.860E-02
   1 F= 0.14681047E+02 E0= 0.14714187E+02  d E =-.662792E-01

band   102 # energy    9.84462633 # occ.  1.99751640
ion      s     py     pz     px    dxy    dyz    dz2    dxz  x2-y2  fy3x2   fxyz   fyz2    fz3   fxz2   fzx2    fx3    tot
    1  0.000  0.000  0.000  0.056  0.000  0.000  0.000  0.003  0.000  0.000  0.000  0.000  0.000  0.000  0.000  0.000  0.059
    2  0.000  0.000  0.000  0.056  0.000  0.000  0.000  0.003  0.000  0.000  0.000  0.000  0.000  0.000  0.000  0.000  0.059
    3  0.000  0.000  0.000  0.027  0.042  0.000  0.000  0.004  0.000  0.000  0.000  0.000  0.000  0.000  0.000  0.001  0.074
    4  0.000  0.000  0.000  0.027  0.042  0.000  0.000  0.004  0.000  0.000  0.000  0.000  0.000  0.000  0.000  0.001  0.074
    5  0.000  0.000  0.000  0.027  0.042  0.000  0.000  0.004  0.000  0.000  0.000  0.000  0.000  0.000  0.000  0.001  0.074
    6  0.000  0.000  0.000  0.027  0.042  0.000  0.000  0.004  0.000  0.000  0.000  0.000  0.000  0.000  0.000  0.001  0.074
    7  0.000  0.000  0.000  0.039  0.000  0.000  0.000  0.003  0.000  0.000  0.000  0.000  0.000  0.001  0.000  0.001  0.044
    8  0.000  0.000  0.000  0.020  0.000  0.000  0.000  0.017  0.000  0.000  0.000  0.000  0.000  0.000  0.000  0.001  0.037
    9  0.000  0.000  0.000  0.039  0.000  0.000  0.000  0.003  0.000  0.000  0.000  0.000  0.000  0.001  0.000  0.001  0.044
   10  0.000  0.000  0.000  0.029  0.002  0.000  0.000  0.005  0.000  0.000  0.000  0.000  0.000  0.001  0.000  0.001  0.037
   11  0.000  0.000  0.000  0.029  0.002  0.000  0.000  0.005  0.000  0.000  0.000  0.000  0.000  0.001  0.000  0.001  0.037
   12  0.000  0.000  0.000  0.029  0.002  0.000  0.000  0.005  0.000  0.000  0.000  0.000  0.000  0.001  0.000  0.001  0.037
   13  0.000  0.000  0.000  0.029  0.002  0.000  0.000  0.005  0.000  0.000  0.000  0.000  0.000  0.001  0.000  0.001  0.037
   14  0.000  0.000  0.000  0.020  0.000  0.000  0.000  0.017  0.000  0.000  0.000  0.000  0.000  0.000  0.000  0.001  0.037
   15  0.000  0.000  0.000  0.019  0.000  0.000  0.000  0.000  0.000  0.000  0.000  0.000  0.000  0.000  0.000  0.000  0.019
   16  0.000  0.000  0.000  0.019  0.000  0.000  0.000  0.000  0.000  0.000  0.000  0.000  0.000  0.000  0.000  0.000  0.019
tot    0.000  0.000  0.000  0.492  0.175  0.000  0.000  0.077  0.000  0.000  0.001  0.000  0.000  0.008  0.000  0.009  0.762
```

The filled states of r²SCAN, per eV and atom, summed from VASP's projections with a Gaussian of standard deviation 0.15 eV, and the two spectra in barns per eV and atom, are below. Rows with next to no filled states are left out.

| Binding energy (eV) | V s | V p | V d | V f | Sn s | Sn p | Sn d | At 1.5 keV | At 6 keV |
| --- | --- | --- | --- | --- | --- | --- | --- | --- | --- |
| -0.4 | 0.000 | 0.001 | 0.005 | 0.000 | 0.000 | 0.000 | 0.000 | 12.3 | 0.135 |
| -0.2 | 0.001 | 0.011 | 0.078 | 0.002 | 0.000 | 0.001 | 0.001 | 44.6 | 0.484 |
| 0.0 | 0.006 | 0.052 | 0.377 | 0.007 | 0.000 | 0.003 | 0.002 | 105 | 1.13 |
| 0.2 | 0.011 | 0.103 | 0.744 | 0.014 | 0.001 | 0.007 | 0.004 | 173 | 1.86 |
| 0.4 | 0.012 | 0.125 | 0.915 | 0.016 | 0.001 | 0.009 | 0.004 | 228 | 2.44 |
| 0.6 | 0.014 | 0.139 | 1.069 | 0.018 | 0.001 | 0.010 | 0.005 | 271 | 2.88 |
| 0.8 | 0.016 | 0.158 | 1.296 | 0.019 | 0.001 | 0.014 | 0.005 | 307 | 3.25 |
| 1.0 | 0.016 | 0.166 | 1.455 | 0.018 | 0.001 | 0.017 | 0.005 | 325 | 3.48 |
| 1.2 | 0.018 | 0.156 | 1.372 | 0.015 | 0.001 | 0.018 | 0.005 | 314 | 3.55 |
| 1.4 | 0.023 | 0.130 | 1.062 | 0.012 | 0.001 | 0.022 | 0.004 | 280 | 3.56 |
| 1.6 | 0.028 | 0.107 | 0.808 | 0.010 | 0.001 | 0.025 | 0.004 | 247 | 3.63 |
| 1.8 | 0.034 | 0.096 | 0.690 | 0.009 | 0.001 | 0.028 | 0.004 | 228 | 3.8 |
| 2.0 | 0.045 | 0.092 | 0.643 | 0.008 | 0.001 | 0.028 | 0.005 | 223 | 4.11 |
| 2.2 | 0.061 | 0.089 | 0.596 | 0.007 | 0.001 | 0.026 | 0.004 | 227 | 4.55 |
| 2.4 | 0.080 | 0.090 | 0.596 | 0.006 | 0.002 | 0.025 | 0.004 | 238 | 5.12 |
| 2.6 | 0.101 | 0.093 | 0.636 | 0.006 | 0.002 | 0.025 | 0.005 | 251 | 5.73 |
| 2.8 | 0.120 | 0.091 | 0.609 | 0.005 | 0.002 | 0.027 | 0.004 | 249 | 6.14 |
| 3.0 | 0.122 | 0.077 | 0.424 | 0.003 | 0.002 | 0.027 | 0.003 | 226 | 6.08 |
| 3.2 | 0.105 | 0.060 | 0.256 | 0.002 | 0.003 | 0.029 | 0.002 | 192 | 5.67 |
| 3.4 | 0.089 | 0.050 | 0.170 | 0.001 | 0.003 | 0.033 | 0.002 | 163 | 5.22 |
| 3.6 | 0.081 | 0.045 | 0.122 | 0.001 | 0.003 | 0.035 | 0.001 | 144 | 4.87 |
| 3.8 | 0.075 | 0.040 | 0.091 | 0.001 | 0.004 | 0.033 | 0.001 | 129 | 4.54 |
| 4.0 | 0.067 | 0.034 | 0.064 | 0.001 | 0.004 | 0.028 | 0.001 | 117 | 4.25 |
| 4.2 | 0.067 | 0.033 | 0.053 | 0.001 | 0.004 | 0.029 | 0.001 | 111 | 4.11 |
| 4.4 | 0.063 | 0.030 | 0.045 | 0.001 | 0.003 | 0.033 | 0.001 | 110 | 4.15 |
| 4.6 | 0.070 | 0.032 | 0.045 | 0.001 | 0.003 | 0.039 | 0.001 | 109 | 4.17 |
| 4.8 | 0.062 | 0.025 | 0.032 | 0.000 | 0.003 | 0.032 | 0.000 | 104 | 4.07 |
| 5.0 | 0.063 | 0.022 | 0.025 | 0.000 | 0.003 | 0.029 | 0.000 | 104 | 4.15 |
| 5.2 | 0.087 | 0.026 | 0.026 | 0.000 | 0.005 | 0.033 | 0.000 | 108 | 4.37 |
| 5.4 | 0.089 | 0.023 | 0.021 | 0.000 | 0.005 | 0.028 | 0.000 | 101 | 4.15 |
| 5.6 | 0.066 | 0.014 | 0.012 | 0.000 | 0.004 | 0.017 | 0.000 | 79.6 | 3.32 |
| 5.8 | 0.045 | 0.008 | 0.006 | 0.000 | 0.002 | 0.009 | 0.000 | 55.8 | 2.35 |
| 6.0 | 0.035 | 0.005 | 0.003 | 0.000 | 0.001 | 0.006 | 0.000 | 38.3 | 1.63 |
| 6.2 | 0.026 | 0.003 | 0.002 | 0.000 | 0.001 | 0.004 | 0.000 | 25.9 | 1.11 |
| 6.4 | 0.015 | 0.002 | 0.001 | 0.000 | 0.000 | 0.003 | 0.000 | 15.6 | 0.673 |
| 6.6 | 0.005 | 0.000 | 0.000 | 0.000 | 0.000 | 0.001 | 0.000 | 7.41 | 0.321 |
| 6.8 | 0.001 | 0.000 | 0.000 | 0.000 | 0.000 | 0.000 | 0.000 | 2.52 | 0.109 |
| 7.8 | 0.001 | 0.001 | 0.001 | 0.000 | 0.003 | 0.000 | 0.000 | 18.5 | 1.09 |
| 8.0 | 0.006 | 0.006 | 0.006 | 0.000 | 0.032 | 0.001 | 0.000 | 50.4 | 2.97 |
| 8.2 | 0.020 | 0.016 | 0.016 | 0.001 | 0.087 | 0.003 | 0.000 | 83.7 | 4.93 |
| 8.4 | 0.022 | 0.015 | 0.015 | 0.001 | 0.087 | 0.003 | 0.000 | 88.7 | 5.23 |
| 8.6 | 0.011 | 0.008 | 0.008 | 0.000 | 0.047 | 0.002 | 0.000 | 65.4 | 3.86 |
| 8.8 | 0.004 | 0.004 | 0.003 | 0.000 | 0.021 | 0.001 | 0.000 | 41.9 | 2.49 |
| 9.0 | 0.005 | 0.005 | 0.004 | 0.000 | 0.030 | 0.001 | 0.000 | 32.2 | 1.92 |
| 9.2 | 0.004 | 0.003 | 0.003 | 0.000 | 0.020 | 0.001 | 0.000 | 29 | 1.73 |
| 9.4 | 0.005 | 0.003 | 0.002 | 0.000 | 0.021 | 0.001 | 0.000 | 29.7 | 1.78 |
| 9.6 | 0.008 | 0.005 | 0.002 | 0.000 | 0.029 | 0.001 | 0.000 | 33.8 | 2.02 |
| 9.8 | 0.008 | 0.004 | 0.002 | 0.000 | 0.027 | 0.001 | 0.000 | 39.6 | 2.37 |
| 10.0 | 0.013 | 0.006 | 0.002 | 0.000 | 0.039 | 0.001 | 0.000 | 46.6 | 2.8 |
| 10.2 | 0.016 | 0.006 | 0.002 | 0.000 | 0.046 | 0.001 | 0.000 | 47.4 | 2.85 |
| 10.4 | 0.012 | 0.003 | 0.001 | 0.000 | 0.030 | 0.000 | 0.000 | 35.2 | 2.12 |
| 10.6 | 0.003 | 0.001 | 0.000 | 0.000 | 0.008 | 0.000 | 0.000 | 17.4 | 1.05 |
| 10.8 | 0.000 | 0.000 | 0.000 | 0.000 | 0.001 | 0.000 | 0.000 | 5.36 | 0.323 |
| 21.2 | 0.000 | 0.000 | 0.000 | 0.000 | 0.000 | 0.000 | 0.001 | 329 | 4.33 |
| 21.4 | 0.000 | 0.000 | 0.000 | 0.000 | 0.000 | 0.000 | 0.064 | 1630 | 21.5 |
| 21.6 | 0.000 | 0.001 | 0.001 | 0.000 | 0.000 | 0.000 | 0.969 | 4490 | 59.1 |
| 21.8 | 0.001 | 0.002 | 0.002 | 0.001 | 0.000 | 0.000 | 2.994 | 6810 | 89.7 |
| 22.0 | 0.001 | 0.002 | 0.002 | 0.000 | 0.000 | 0.000 | 1.859 | 5700 | 75.1 |
| 22.2 | 0.000 | 0.000 | 0.000 | 0.000 | 0.000 | 0.000 | 0.223 | 2630 | 34.6 |
| 22.4 | 0.000 | 0.000 | 0.000 | 0.000 | 0.000 | 0.000 | 0.005 | 666 | 8.78 |

The peaks at 1.5 keV are below. A peak's place in LAK is the energy that has the same share of the electrons above it.

| Phase | Binding energy (eV) | In LAK (eV) | Height (b/eV per atom) | Made of |
| --- | --- | --- | --- | --- |
| V7Sn | 1.0 ± <0.1 | 1.0 | 325 | V d 59%, V p 26% |
| V7Sn | 2.7 ± 0.1 | 2.8 | 253 | V d 33%, V s 31%, V p 19%, Sn p 10% |
| V7Sn | 8.3 ± 0.2 | 8.5 | 90.8 | Sn s 73%, V s 14% |
| V7Sn | 10.1 ± 0.3 | 10.4 | 48.5 | Sn s 73%, V s 19% |
| V7Sn | 21.8 ± 0.1 | 21.9 | 6810 | Sn d 100% |

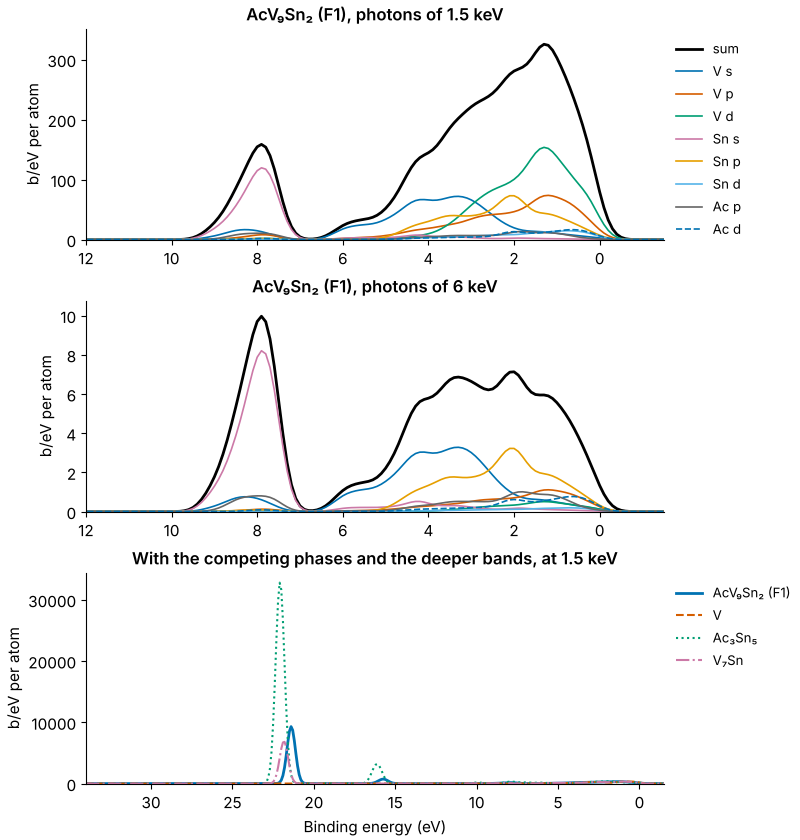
The valence photoemission of AcV9Sn2 (F1) in r²SCAN without spin–orbit coupling, by orbital at two photon energies, and beside its competing phases. Each crystal's energies are counted from its own valence top, or Fermi level if it has no gap, and lines are drawn 0.6 eV wide. The first two panels are scaled to the upper band, so a deeper peak may run off them.

Each is the whole time from the start to the converged result. Like runs can differ several times over from one machine to another.

```
```

